# Simulated properties of Si3SnHgSe9, polymorph S52

The nominal charges in Si3SnHgSe9 are Si +4, Sn +4, Hg +2 and Se -2. A structure search gave the polymorphs and their orderings their names. “The learned potential” is the interatomic potential of that search. Our DFT code, like VASP, is a plane-wave DFT code. These logs supplement a report on the compound, whose other calculations supply the inputs that aren't derived here.

S52, an ordered state, as partly relaxed in r²SCAN+rVV10 with no U, in fractional coordinates:
P1; a 6.725, b 6.750, c 19.535, α 86.7, β 87.2, γ 60.3
Si 0.355 0.589 0.066
Si 0.468 0.920 0.404
Si 0.128 0.933 0.310
Si 0.749 0.603 0.556
Si 0.997 0.922 0.969
Si 0.028 0.239 0.818
Sn 0.698 0.911 0.820
Sn 0.422 0.261 0.551
Hg 0.477 0.348 0.242
Hg 0.993 0.315 0.133
Se 0.606 0.673 0.108
Se 0.403 0.249 0.113
Se 0.999 0.908 0.088
Se 0.137 0.914 0.428
Se 0.463 0.254 0.421
Se 0.792 0.597 0.440
Se 0.483 0.904 0.287
Se 0.069 0.678 0.261
Se 0.871 0.291 0.270
Se 0.052 0.275 0.598
Se 0.425 0.605 0.599
Se 0.745 0.899 0.609
Se 0.669 0.920 0.949
Se 0.001 0.251 0.935
Se 0.330 0.592 0.949
Se 0.733 0.244 0.763
Se 0.053 0.550 0.777
Se 0.340 0.929 0.773
Si has 4 Se at 2.22–2.33 Å; Sn has 4 Se at 2.53–2.57 Å; Hg has 4 Se at 2.56–3.05 Å.
By those neighbours, the Si polyhedra share corners and edges with one another and form isolated groups; no two Sn share an anion; the Hg polyhedra share corners with one another and form chains. All the bonds between cations and anions together form sheets.

A calculation below may use another cell or other axes, or relax the structure again.

## Charges and bonding of Si3SnHgSe9 in polymorph S52

It is one ordered structure, in space group P1.

Bader's analysis divides space at the surfaces across which the electron density has no gradient, so that each nucleus has a basin. The basins were found in the density of all electrons, rebuilt from the projector-augmented waves, with the weights of Yu and Trinkle in critic2. The smooth valence density was then added up in them, since a grid can't resolve the cusps at the nuclei.

The cell has 28 atoms, and these vectors in Å, which fix the axes x, y and z and all fractional coordinates: a₁ = (6.7245, 0.0005, -0.0146); a₂ = (3.3460, 5.8622, 0.0047); a₃ = (0.9878, 0.7092, 19.4969). The density is that of r²SCAN+rVV10 in VASP at 600 eV, on a 3×3×1 mesh of k-points, and is tabulated on a grid of 100×100×288 points.

```
       N       E                     dE             d eps       ncg     rms          rms(c)
DAV:   1    -0.465045275282E+03   -0.46505E+03   -0.51604E+00  2232   0.124E+01    0.420E+00
DAV:   2    -0.464948176015E+03    0.97099E-01   -0.42684E-01  2464   0.511E+00    0.301E+00
DAV:   3    -0.464949126400E+03   -0.95039E-03   -0.17658E-01  2392   0.177E+00    0.983E-01
DAV:   4    -0.464948491961E+03    0.63444E-03   -0.22644E-02  2408   0.987E-01    0.344E-01
DAV:   5    -0.464948612167E+03   -0.12021E-03   -0.30433E-03  2256   0.230E-01    0.117E-01
DAV:   6    -0.464948457317E+03    0.15485E-03   -0.51111E-04  2424   0.180E-01    0.508E-02
DAV:   7    -0.464948414607E+03    0.42710E-04   -0.10423E-04  1768   0.417E-02    0.237E-02
DAV:   8    -0.464948391801E+03    0.22806E-04   -0.86942E-06  1080   0.332E-02    0.899E-03
DAV:   9    -0.464948392913E+03   -0.11121E-05   -0.39244E-06   984   0.425E-02
   1 F= -.46494839E+03 E0= -.46494839E+03  d E =-.133770E-15
```

This is critic2's table, with the atoms in order of atomic number. Volumes are in bohr³, each of 0.14818 Å³. The last column has the valence electrons in each basin, and the columns cp, ncp and mult, which label the sites, aren't used. Nor are Pop and Lap, the sums of the whole density and its Laplacian, which the cusps spoil.

```
* Integrated atomic properties
# Integrable properties 1 to 4
# Id   cp   ncp   Name  Z   mult     Volume            Pop             Lap          electrons
  1    1    1      Si   14  --   6.16625646E+01  1.19161652E+01 -2.32144991E-01  1.92162506E+00
  2    2    2      Si   14  --   6.12277190E+01  1.18308773E+01  6.39985377E-01  1.91792239E+00
  3    3    3      Si   14  --   6.15235990E+01  1.19237825E+01  1.05472942E+00  1.90588047E+00
  4    4    4      Si   14  --   6.20345330E+01  1.23739368E+01  3.81753198E-01  1.91960290E+00
  5    5    5      Si   14  --   6.20280336E+01  1.21296364E+01  1.49898821E+00  1.93370523E+00
  6    6    6      Si   14  --   6.21429625E+01  1.17522661E+01 -4.41484034E-01  1.92220783E+00
  7    7    7      Se   34  --   2.20431882E+02  3.45445495E+01  1.16958298E+00  6.81732106E+00
  8    8    8      Se   34  --   2.02480553E+02  3.33286327E+01  1.16014276E+00  6.69678866E+00
  9    9    9      Se   34  --   2.09073203E+02  3.54270188E+01  3.73694532E+00  6.98205818E+00
  10   10   10     Se   34  --   2.41754084E+02  3.38365263E+01 -1.28053964E+00  7.03721047E+00
  11   11   11     Se   34  --   2.33015720E+02  3.33675421E+01  1.54557827E+00  6.83575894E+00
  12   12   12     Se   34  --   2.35616370E+02  3.40648734E+01 -6.19909267E-02  7.04140212E+00
  13   13   13     Se   34  --   2.11616380E+02  3.35769325E+01 -5.81893456E+00  7.01386763E+00
  14   14   14     Se   34  --   2.23083484E+02  3.40819755E+01 -7.56104008E-02  6.82450483E+00
  15   15   15     Se   34  --   2.01359944E+02  3.79673152E+01 -3.16585510E+00  6.69647557E+00
  16   16   16     Se   34  --   2.43907686E+02  3.34654616E+01 -7.29321770E-01  6.83555797E+00
  17   17   17     Se   34  --   2.48361687E+02  3.32957434E+01 -1.99499717E+00  6.82095774E+00
  18   18   18     Se   34  --   2.48405181E+02  3.35747548E+01 -6.12017489E-01  6.83905637E+00
  19   19   19     Se   34  --   2.29184480E+02  3.41816308E+01  8.74548494E-01  6.80964632E+00
  20   20   20     Se   34  --   2.42264476E+02  3.64005484E+01 -2.12347684E+00  7.04577141E+00
  21   21   21     Se   34  --   2.45066890E+02  3.67772075E+01 -2.02325642E-01  7.03518215E+00
  22   22   22     Se   34  --   2.48592487E+02  3.35226131E+01  7.95483893E-01  6.83359826E+00
  23   23   23     Se   34  --   2.50460619E+02  3.54970328E+01 -4.31565596E+00  6.84583502E+00
  24   24   24     Se   34  --   2.48361780E+02  3.43308530E+01  3.48817680E+00  6.82694460E+00
  25   25   25     Sn   50  --   1.44035066E+02  5.15652882E+01  3.57411256E-01  1.27529472E+01
  26   26   26     Sn   50  --   1.46755010E+02  4.80784769E+01  1.88397928E+00  1.27496941E+01
  27   27   27     Hg   80  --   1.66879637E+02  7.48321991E+01  7.37812444E+00  1.95660597E+01
  28   28   28     Hg   80  --   1.75210508E+02  7.55048582E+01 -4.91107516E+00  1.95724174E+01
------------------------------------------------------------------------------------------------
  Sum                            5.18653654E+03  9.43148698E+02 -1.77635684E-14  2.00000000E+02
```

critic2 took 6.0 s, reading the grids included, with 16 threads (AMD EPYC).

The basins hold 200.000 of the cell's 200 valence electrons, and fill 768.57 of its 768.57 Å³. An atom's charge is the valence count that the calculation gives it, less the electrons N in its basin. Its radius is that of a sphere of the basin's volume.

| Site | Atoms | Fractional position | Valence | N | Charge (e) | Volume (Å³) | Radius (Å) |
| --- | --- | --- | --- | --- | --- | --- | --- |
| Si1 | 1 | 0.355 0.589 0.066 | 4 | 1.922 | +2.078 | 9.14 | 1.30 |
| Si2 | 1 | 0.468 0.920 0.404 | 4 | 1.918 | +2.082 | 9.07 | 1.29 |
| Si3 | 1 | 0.128 0.933 0.310 | 4 | 1.906 | +2.094 | 9.12 | 1.30 |
| Si4 | 1 | 0.749 0.603 0.556 | 4 | 1.920 | +2.080 | 9.19 | 1.30 |
| Si5 | 1 | 0.997 0.922 0.969 | 4 | 1.934 | +2.066 | 9.19 | 1.30 |
| Si6 | 1 | 0.028 0.239 0.818 | 4 | 1.922 | +2.078 | 9.21 | 1.30 |
| Sn1 | 1 | 0.698 0.911 0.820 | 14 | 12.753 | +1.247 | 21.34 | 1.72 |
| Sn2 | 1 | 0.422 0.261 0.551 | 14 | 12.750 | +1.250 | 21.75 | 1.73 |
| Hg1 | 1 | 0.477 0.348 0.242 | 20 | 19.566 | +0.434 | 24.73 | 1.81 |
| Hg2 | 1 | 0.993 0.315 0.133 | 20 | 19.572 | +0.428 | 25.96 | 1.84 |
| Se1 | 1 | 0.606 0.673 0.108 | 6 | 6.817 | -0.817 | 32.66 | 1.98 |
| Se2 | 1 | 0.403 0.249 0.113 | 6 | 6.697 | -0.697 | 30.00 | 1.93 |
| Se3 | 1 | 0.999 0.908 0.088 | 6 | 6.982 | -0.982 | 30.98 | 1.95 |
| Se4 | 1 | 0.137 0.914 0.428 | 6 | 7.037 | -1.037 | 35.82 | 2.05 |
| Se5 | 1 | 0.463 0.254 0.421 | 6 | 6.836 | -0.836 | 34.53 | 2.02 |
| Se6 | 1 | 0.792 0.597 0.440 | 6 | 7.041 | -1.041 | 34.91 | 2.03 |
| Se7 | 1 | 0.483 0.904 0.287 | 6 | 7.014 | -1.014 | 31.36 | 1.96 |
| Se8 | 1 | 0.069 0.678 0.261 | 6 | 6.824 | -0.824 | 33.06 | 1.99 |
| Se9 | 1 | 0.871 0.291 0.270 | 6 | 6.697 | -0.697 | 29.84 | 1.92 |
| Se10 | 1 | 0.052 0.275 0.598 | 6 | 6.836 | -0.836 | 36.14 | 2.05 |
| Se11 | 1 | 0.425 0.605 0.599 | 6 | 6.821 | -0.821 | 36.80 | 2.06 |
| Se12 | 1 | 0.745 0.899 0.609 | 6 | 6.839 | -0.839 | 36.81 | 2.06 |
| Se13 | 1 | 0.669 0.920 0.949 | 6 | 6.810 | -0.810 | 33.96 | 2.01 |
| Se14 | 1 | 0.001 0.251 0.935 | 6 | 7.046 | -1.046 | 35.90 | 2.05 |
| Se15 | 1 | 0.330 0.592 0.949 | 6 | 7.035 | -1.035 | 36.32 | 2.05 |
| Se16 | 1 | 0.733 0.244 0.763 | 6 | 6.834 | -0.834 | 36.84 | 2.06 |
| Se17 | 1 | 0.053 0.550 0.777 | 6 | 6.846 | -0.846 | 37.11 | 2.07 |
| Se18 | 1 | 0.340 0.929 0.773 | 6 | 6.827 | -0.827 | 36.80 | 2.06 |

For an error bar the charges were found again in r²SCAN with lighter settings: 500 eV, a 2×2×1 mesh, a grid of 80×80×240 points and no rVV10.

```
* Integrated atomic properties
# Integrable properties 1 to 4
# Id   cp   ncp   Name  Z   mult     Volume            Pop             Lap          electrons
  1    1    1      Si   14  --   6.17913221E+01  1.17051324E+01 -6.54212532E-01  1.92478407E+00
  2    2    2      Si   14  --   6.13513004E+01  1.18799764E+01 -7.35812197E+00  1.92594882E+00
  3    3    3      Si   14  --   6.16760296E+01  1.16310637E+01 -1.60762100E+00  1.91114003E+00
  4    4    4      Si   14  --   6.23752664E+01  1.18108300E+01 -8.53864568E-01  1.92911534E+00
  5    5    5      Si   14  --   6.22107670E+01  1.15939946E+01 -2.16595501E+00  1.94418083E+00
  6    6    6      Si   14  --   6.24839732E+01  1.17129799E+01 -7.71270343E-01  1.93001824E+00
  7    7    7      Se   34  --   2.20340661E+02  3.37463573E+01 -2.29281205E-01  6.81952864E+00
  8    8    8      Se   34  --   2.02349868E+02  3.73451169E+01  5.98665942E+00  6.69729063E+00
  9    9    9      Se   34  --   2.09276004E+02  3.39826750E+01  1.11235848E+00  6.98391685E+00
  10   10   10     Se   34  --   2.41763232E+02  4.03618436E+01  1.13308857E+00  7.03208830E+00
  11   11   11     Se   34  --   2.32950427E+02  3.45236319E+01  5.63828450E+00  6.83206292E+00
  12   12   12     Se   34  --   2.35685427E+02  3.34856475E+01 -2.55619834E-02  7.03793491E+00
  13   13   13     Se   34  --   2.11859169E+02  3.44753021E+01  1.08840585E+01  7.01786132E+00
  14   14   14     Se   34  --   2.23029681E+02  3.33342197E+01  3.69894687E+00  6.82682027E+00
  15   15   15     Se   34  --   2.01192523E+02  3.51181051E+01  1.64170828E+01  6.69619874E+00
  16   16   16     Se   34  --   2.43748293E+02  3.38763255E+01  9.61199281E-01  6.83257362E+00
  17   17   17     Se   34  --   2.48242250E+02  3.34112502E+01 -3.68410166E-01  6.81836887E+00
  18   18   18     Se   34  --   2.48274865E+02  3.36728356E+01  4.02643078E-01  6.83654266E+00
  19   19   19     Se   34  --   2.29045361E+02  3.34035624E+01  1.65579909E+00  6.80494757E+00
  20   20   20     Se   34  --   2.42446242E+02  3.42580155E+01  2.88894894E+00  7.04553267E+00
  21   21   21     Se   34  --   2.45179883E+02  3.34088483E+01 -8.72044655E-01  7.03213759E+00
  22   22   22     Se   34  --   2.48385581E+02  3.33565410E+01 -2.07003625E-01  6.83027802E+00
  23   23   23     Se   34  --   2.50236322E+02  3.33891427E+01  6.48819450E-01  6.84271596E+00
  24   24   24     Se   34  --   2.48152050E+02  3.31940253E+01  9.50678343E-01  6.82380813E+00
  25   25   25     Sn   50  --   1.44210788E+02  4.79191113E+01 -1.42410712E+00  1.27555041E+01
  26   26   26     Sn   50  --   1.46837355E+02  4.70245491E+01 -3.56427256E-01  1.27523178E+01
  27   27   27     Hg   80  --   1.66557163E+02  9.71183909E+01 -3.09769111E+01  1.95545697E+01
  28   28   28     Hg   80  --   1.74884733E+02  7.38019655E+01 -4.50777473E+00  1.95618142E+01
------------------------------------------------------------------------------------------------
  Sum                            5.18653654E+03  9.54541439E+02  7.87725440E-12  2.00000001E+02
```

critic2 took 5.3 s, reading the grids included, with 16 threads (AMD EPYC).

Then they were found with those settings in the hybrid HSE06.

```
       N       E                     dE             d eps       ncg     rms          rms(c)
DAV:   1    -0.138561947100E+03   -0.13856E+03   -0.37337E+00  1596   0.989E+00    0.137E+00
DAV:   2    -0.138617214435E+03   -0.55267E-01   -0.41964E-01  1912   0.370E+00    0.178E+00
DAV:   3    -0.138613072442E+03    0.41420E-02   -0.24106E-02  1680   0.124E+00    0.143E+00
DAV:   4    -0.138610885452E+03    0.21870E-02   -0.81549E-03  1424   0.461E-01    0.113E+00
DAV:   5    -0.138610556485E+03    0.32897E-03   -0.30218E-03   976   0.355E-01    0.861E-01
DAV:   6    -0.138610428998E+03    0.12749E-03   -0.78826E-04   732   0.447E-01    0.647E-01
DAV:   7    -0.138610401419E+03    0.27579E-04   -0.90774E-04   640   0.369E-01    0.486E-01
DAV:   8    -0.138610423590E+03   -0.22171E-04   -0.68308E-04   600   0.503E-01    0.365E-01
DAV:   9    -0.138610475837E+03   -0.52247E-04   -0.72146E-04   588   0.382E-01    0.274E-01
DAV:  10    -0.138610537910E+03   -0.62073E-04   -0.65232E-04   552   0.510E-01    0.206E-01
DAV:  11    -0.138610604334E+03   -0.66424E-04   -0.63197E-04   552   0.363E-01    0.155E-01
DAV:  12    -0.138610663641E+03   -0.59308E-04   -0.53552E-04   552   0.470E-01    0.116E-01
DAV:  13    -0.138610718494E+03   -0.54853E-04   -0.49283E-04   540   0.324E-01    0.878E-02
DAV:  14    -0.138610763177E+03   -0.44683E-04   -0.40249E-04   540   0.414E-01
   1 F= -.13861076E+03 E0= -.13861076E+03  d E =-.150533E-81
```

```
* Integrated atomic properties
# Integrable properties 1 to 4
# Id   cp   ncp   Name  Z   mult     Volume            Pop             Lap          electrons
  1    1    1      Si   14  --   6.17526279E+01  1.17166927E+01 -5.83177363E-01  1.93647792E+00
  2    2    2      Si   14  --   6.13611265E+01  1.18927986E+01 -7.73000073E+00  1.93887014E+00
  3    3    3      Si   14  --   6.16802676E+01  1.16437404E+01 -1.53016759E+00  1.92392129E+00
  4    4    4      Si   14  --   6.24614173E+01  1.18249325E+01 -7.65981774E-01  1.94336118E+00
  5    5    5      Si   14  --   6.21842910E+01  1.16058932E+01 -2.15577227E+00  1.95622546E+00
  6    6    6      Si   14  --   6.25460470E+01  1.17268030E+01 -6.71653195E-01  1.94400572E+00
  7    7    7      Se   34  --   2.20920412E+02  3.37543042E+01 -5.32078877E-01  6.82706696E+00
  8    8    8      Se   34  --   2.03108396E+02  3.73584397E+01  5.25210335E+00  6.71001308E+00
  9    9    9      Se   34  --   2.09507733E+02  3.39823056E+01  1.55982773E+00  6.98307069E+00
  10   10   10     Se   34  --   2.41724231E+02  4.03532134E+01  8.43692814E-01  7.02363458E+00
  11   11   11     Se   34  --   2.33222704E+02  3.45236457E+01  5.65955216E+00  6.83201511E+00
  12   12   12     Se   34  --   2.35609134E+02  3.34780816E+01  4.97460668E-01  7.03057051E+00
  13   13   13     Se   34  --   2.11993251E+02  3.44731547E+01  9.09862350E+00  7.01524476E+00
  14   14   14     Se   34  --   2.23455926E+02  3.33396223E+01  3.03929449E+00  6.83177407E+00
  15   15   15     Se   34  --   2.02011034E+02  3.51328965E+01  1.63998154E+01  6.71041566E+00
  16   16   16     Se   34  --   2.43908817E+02  3.38763486E+01  7.55493829E-01  6.83241563E+00
  17   17   17     Se   34  --   2.48526205E+02  3.34126932E+01 -4.73765372E-01  6.81966505E+00
  18   18   18     Se   34  --   2.48452530E+02  3.36734990E+01  3.39332272E-01  6.83707458E+00
  19   19   19     Se   34  --   2.29166781E+02  3.34016198E+01  1.53825559E+00  6.80301877E+00
  20   20   20     Se   34  --   2.42550754E+02  3.42524009E+01  2.92343440E+00  7.04013476E+00
  21   21   21     Se   34  --   2.45139950E+02  3.34003390E+01 -9.05860830E-01  7.02387584E+00
  22   22   22     Se   34  --   2.48606844E+02  3.33577451E+01 -3.72830061E-01  6.83140491E+00
  23   23   23     Se   34  --   2.50505987E+02  3.33898252E+01  6.60715632E-01  6.84329952E+00
  24   24   24     Se   34  --   2.48382733E+02  3.31944996E+01  7.20787799E-01  6.82418477E+00
  25   25   25     Sn   50  --   1.43354427E+02  4.79046812E+01 -1.12484800E+00  1.27415206E+01
  26   26   26     Sn   50  --   1.45905980E+02  4.70091584E+01 -8.21616363E-02  1.27374217E+01
  27   27   27     Hg   80  --   1.65171236E+02  9.70904192E+01 -2.82328236E+01  1.95271028E+01
  28   28   28     Hg   80  --   1.73325695E+02  7.37719711E+01 -4.12726835E+00  1.95322147E+01
------------------------------------------------------------------------------------------------
  Sum                            5.18653654E+03  9.54541724E+02 -1.75681691E-12  2.00000001E+02
```

The error bar is the root of the sum of the squares of the two changes in each element's mean. It covers the settings and the choice between these two functionals, and not the choice of how to divide space.

| Element | First run (e) | Lighter settings (e) | HSE06 (e) | ± |
| --- | --- | --- | --- | --- |
| Si | +2.080 | +2.072 | +2.060 | 0.015 |
| Sn | +1.249 | +1.246 | +1.261 | 0.015 |
| Hg | +0.431 | +0.442 | +0.470 | 0.031 |
| Se | -0.880 | -0.878 | -0.879 | 0.002 |

Hirshfeld's rule divides space otherwise. It shares the density at each point among the atoms in proportion to their free, neutral densities, and usually gives smaller charges. Here it was applied to the smooth valence density of the first run.

```
* Integrated atomic properties
# Integrable properties 1 to 4
# Id   cp   ncp   Name  Z   mult     Volume            Pop             Lap          electrons
  1    1    1      Si   14  --   1.42064654E+02  1.38607993E+01  1.89000485E+00  3.83002501E+00
  2    2    2      Si   14  --   1.39312436E+02  1.37633341E+01  1.80255540E+00  3.81429488E+00
  3    3    3      Si   14  --   1.43683699E+02  1.38860794E+01  1.89120150E+00  3.83139545E+00
  4    4    4      Si   14  --   1.45944551E+02  1.43069401E+01  1.81693896E+00  3.81652360E+00
  5    5    5      Si   14  --   1.40818937E+02  1.40466603E+01  1.81385560E+00  3.81506200E+00
  6    6    6      Si   14  --   1.46308794E+02  1.36794487E+01  1.82677601E+00  3.81338788E+00
  7    7    7      Se   34  --   1.89097412E+02  3.39115721E+01 -4.17629290E-01  6.20080791E+00
  8    8    8      Se   34  --   1.78447253E+02  3.27586610E+01 -2.77603781E-01  6.14417132E+00
  9    9    9      Se   34  --   1.76439622E+02  3.45204552E+01 -7.71087761E-01  6.09410694E+00
  10   10   10     Se   34  --   2.03662649E+02  3.28892614E+01 -8.78391550E-01  6.10768190E+00
  11   11   11     Se   34  --   1.96335157E+02  3.26478099E+01 -6.91687264E-01  6.13430606E+00
  12   12   12     Se   34  --   1.95693560E+02  3.31052012E+01 -9.11088203E-01  6.10017689E+00
  13   13   13     Se   34  --   1.78148163E+02  3.26449662E+01 -8.01932099E-01  6.10034648E+00
  14   14   14     Se   34  --   1.89636051E+02  3.34417783E+01 -4.30313260E-01  6.20090207E+00
  15   15   15     Se   34  --   1.77225498E+02  3.73990055E+01 -2.79832452E-01  6.14620186E+00
  16   16   16     Se   34  --   2.05375904E+02  3.27452456E+01 -7.18625628E-01  6.13284016E+00
  17   17   17     Se   34  --   2.09689653E+02  3.25835954E+01 -7.13648492E-01  6.12623464E+00
  18   18   18     Se   34  --   2.08118503E+02  3.28539763E+01 -7.32315827E-01  6.13573523E+00
  19   19   19     Se   34  --   1.95182352E+02  3.34726450E+01 -6.73761619E-01  6.11906287E+00
  20   20   20     Se   34  --   1.99939477E+02  3.54493903E+01 -9.28153197E-01  6.11275287E+00
  21   21   21     Se   34  --   2.06386329E+02  3.58300296E+01 -8.87461917E-01  6.10563654E+00
  22   22   22     Se   34  --   2.09006834E+02  3.28046612E+01 -7.14077384E-01  6.13315554E+00
  23   23   23     Se   34  --   2.10173178E+02  3.47712459E+01 -7.33629345E-01  6.13748232E+00
  24   24   24     Se   34  --   2.09254226E+02  3.36172664E+01 -7.13866472E-01  6.13092534E+00
  25   25   25     Sn   50  --   2.14226971E+02  5.25056821E+01  1.04940357E+00  1.36581476E+01
  26   26   26     Sn   50  --   2.16770545E+02  4.90125548E+01  1.05148264E+00  1.36490302E+01
  27   27   27     Hg   80  --   1.76654768E+02  7.49876792E+01 -4.35446388E-01  1.97053897E+01
  28   28   28     Hg   80  --   1.82939361E+02  7.56527534E+01 -4.31666618E-01  1.97042164E+01
------------------------------------------------------------------------------------------------
  Sum                            5.18653654E+03  9.43148698E+02  4.46615578E-10  2.00000000E+02
```

critic2 took 9.4 s, reading the grids included, with 16 threads (AMD EPYC).

| Element | Valence | Mean N | Hirshfeld charge (e) | Bader charge (e) |
| --- | --- | --- | --- | --- |
| Si | 4 | 3.820 | +0.180 | +2.080 |
| Sn | 14 | 13.654 | +0.346 | +1.249 |
| Hg | 20 | 19.705 | +0.295 | +0.431 |
| Se | 6 | 6.131 | -0.131 | -0.880 |

The nominal charges are oxidation states that were assumed with the composition, and not calculated, so they need not be this structure's. Against them the mean Bader charges are Si +2.08 for +4 (52%), Sn +1.25 for +4 (31%), Hg +0.43 for +2 (22%) and Se -0.88 for -2 (44%).

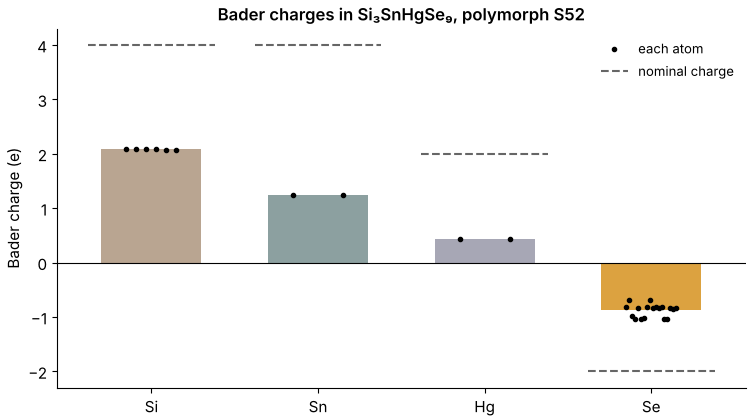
The Bader charge of each atom (dots) and each element's mean (bars), with the assumed nominal charges (dashed).

Neighbours are pairs with no third atom in the sphere that they span, and within 1.2 times either atom's nearest distance, with each distance scaled by the two covalent radii. A contact with under a fifth of the density of the densest one between the same elements is left out, as is one whose line dips twice. Along each pair's straight line the density of all electrons was interpolated, and its least value found. That lies close to the bond critical point of an unbent bond. It is low where closed shells touch, and higher where electrons are shared. Its place divides the distance into two radii.

| Pair | Distance (Å) | In the cell | Least density (e/Å³) | First radius (Å) | Second radius (Å) |
| --- | --- | --- | --- | --- | --- |
| Si3–Se8 | 2.220 | 1 | 0.692 | 0.80 | 1.42 |
| Si1–Se1 | 2.224 | 1 | 0.684 | 0.80 | 1.42 |
| Si4–Se6 | 2.272 | 1 | 0.639 | 0.82 | 1.45 |
| Si5–Se13 | 2.272 | 1 | 0.639 | 0.82 | 1.45 |
| Si2–Se4 | 2.276 | 1 | 0.643 | 0.84 | 1.43 |
| Si2–Se5 | 2.278 | 1 | 0.633 | 0.82 | 1.46 |
| Si3–Se9 | 2.279 | 1 | 0.632 | 0.82 | 1.46 |
| Si5–Se15 | 2.280 | 1 | 0.638 | 0.84 | 1.44 |
| Si6–Se17 | 2.282 | 1 | 0.627 | 0.82 | 1.46 |
| Si4–Se10 | 2.283 | 1 | 0.627 | 0.82 | 1.46 |
| Si6–Se16 | 2.285 | 1 | 0.624 | 0.82 | 1.46 |
| Si6–Se14 | 2.285 | 1 | 0.625 | 0.82 | 1.46 |
| Si6–Se18 | 2.288 | 1 | 0.619 | 0.82 | 1.46 |
| Si1–Se2 | 2.290 | 1 | 0.630 | 0.82 | 1.47 |
| Si2–Se6 | 2.290 | 1 | 0.624 | 0.85 | 1.44 |
| Si4–Se12 | 2.290 | 1 | 0.620 | 0.82 | 1.47 |
| Si2–Se7 | 2.292 | 1 | 0.619 | 0.83 | 1.47 |
| Si4–Se11 | 2.292 | 1 | 0.616 | 0.83 | 1.47 |
| Si5–Se14 | 2.293 | 1 | 0.621 | 0.85 | 1.44 |
| Si5–Se3 | 2.305 | 1 | 0.611 | 0.83 | 1.48 |
| Si1–Se15 | 2.307 | 1 | 0.613 | 0.85 | 1.45 |
| Si3–Se4 | 2.310 | 1 | 0.609 | 0.85 | 1.46 |
| Si3–Se7 | 2.320 | 1 | 0.592 | 0.84 | 1.48 |
| Si1–Se3 | 2.329 | 1 | 0.584 | 0.84 | 1.49 |
| Sn1–Se13 | 2.526 | 1 | 0.521 | 1.21 | 1.31 |
| Sn2–Se5 | 2.542 | 1 | 0.507 | 1.22 | 1.32 |
| Sn1–Se18 | 2.558 | 1 | 0.497 | 1.23 | 1.33 |
| Sn2–Se11 | 2.558 | 1 | 0.496 | 1.23 | 1.33 |
| Sn1–Se16 | 2.564 | 1 | 0.490 | 1.23 | 1.33 |
| Sn2–Se12 | 2.569 | 1 | 0.487 | 1.23 | 1.34 |
| Sn2–Se10 | 2.570 | 1 | 0.485 | 1.23 | 1.34 |
| Sn1–Se17 | 2.574 | 1 | 0.482 | 1.24 | 1.34 |
| Hg1–Se9 | 2.564 | 1 | 0.488 | 1.28 | 1.28 |
| Hg1–Se8 | 2.566 | 1 | 0.486 | 1.28 | 1.28 |
| Hg2–Se1 | 2.569 | 1 | 0.481 | 1.28 | 1.28 |
| Hg2–Se2 | 2.584 | 1 | 0.472 | 1.29 | 1.29 |
| Hg1–Se2 | 2.779 | 1 | 0.334 | 1.36 | 1.42 |
| Hg2–Se9 | 2.785 | 1 | 0.328 | 1.36 | 1.42 |
| Hg2–Se3 | 2.919 | 1 | 0.248 | 1.43 | 1.49 |
| Hg1–Se7 | 3.054 | 1 | 0.193 | 1.50 | 1.56 |

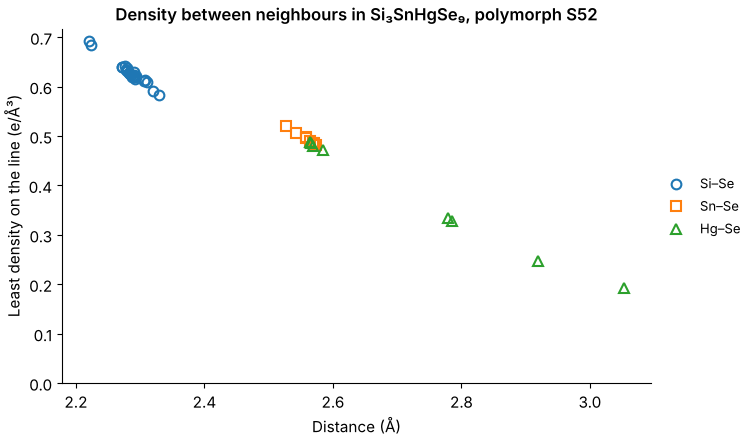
The least electron density on the straight line between each pair of neighbours, against their distance.

This is the density in e/Å³ along the densest contact of each pair of elements, against the share of the way from the first atom to the second.

| Share | Si–Se, 2.22 Å | Sn–Se, 2.53 Å | Hg–Se, 2.56 Å |
| --- | --- | --- | --- |
| 0.15 | 13.2 | 24.3 | 28.6 |
| 0.20 | 3.69 | 12.1 | 12.3 |
| 0.25 | 1.29 | 4.79 | 5.67 |
| 0.30 | 0.776 | 1.95 | 2.58 |
| 0.35 | 0.694 | 0.961 | 1.28 |
| 0.40 | 0.7 | 0.63 | 0.746 |
| 0.45 | 0.728 | 0.532 | 0.539 |
| 0.50 | 0.778 | 0.526 | 0.488 |
| 0.55 | 0.859 | 0.579 | 0.524 |
| 0.60 | 0.979 | 0.685 | 0.631 |
| 0.65 | 1.18 | 0.852 | 0.812 |
| 0.70 | 1.66 | 1.14 | 1.11 |
| 0.75 | 3.33 | 1.92 | 1.85 |
| 0.80 | 10.1 | 5.25 | 4.9 |
| 0.85 | 35.5 | 21.2 | 19.8 |

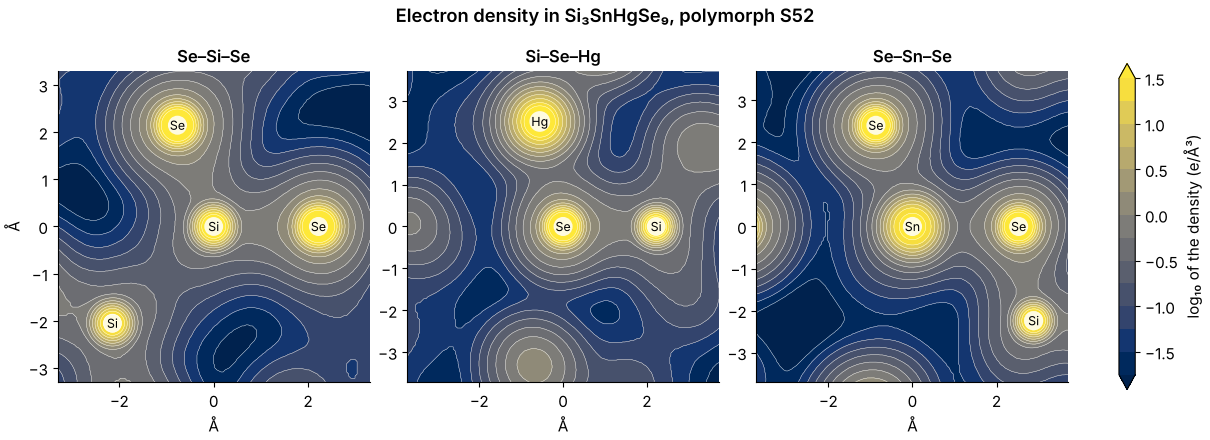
The density of all electrons in planes through Se–Si–Se, Si–Se–Hg and Se–Sn–Se, with contours a quarter of a decade apart. Atoms within 0.35 Å of a plane are labelled.

The electron localisation function, ELF, is near 1 where electrons pair, 0.5 in a uniform gas, and near 0 between closed shells. It was found from the smooth valence orbitals on a grid of 40×40×120 points, so it is only qualitative near a nucleus, and means nothing inside the cores. These are its values along the same lines.

| Share | Si–Se | Sn–Se | Hg–Se |
| --- | --- | --- | --- |
| 0.25 | 0.75 | 0.13 | 0.55 |
| 0.30 | 0.85 | 0.26 | 0.45 |
| 0.35 | 0.88 | 0.33 | 0.33 |
| 0.40 | 0.89 | 0.37 | 0.25 |
| 0.45 | 0.89 | 0.47 | 0.26 |
| 0.50 | 0.88 | 0.63 | 0.39 |
| 0.55 | 0.86 | 0.76 | 0.60 |
| 0.60 | 0.84 | 0.80 | 0.77 |
| 0.65 | 0.81 | 0.81 | 0.83 |
| 0.70 | 0.75 | 0.79 | 0.84 |
| 0.75 | 0.67 | 0.74 | 0.82 |

| Pair | Mean ELF where the density is least |
| --- | --- |
| Si–Se | 0.89 |
| Sn–Se | 0.56 |
| Hg–Se | 0.32 |

Only the outer shell of Si counts in this ELF, which raises it beside that element even where a bond is ionic. A high value there doesn't show covalent bonding.

Its maxima above 0.6 that lie over 0.45 Å from every nucleus mark bonding pairs, lone pairs, or the closed outer shell of an anion or a cation. One this close to a heavy atom can lie inside its core. In a void with almost no density the function is unreliable. Those over 0.5 Å beyond the nearest atom's covalent radius aren't listed. This is the highest beside each site.

| Nearest site | ELF | Fractional position | Distance (Å) | Next nearest | Its distance (Å) |
| --- | --- | --- | --- | --- | --- |
| Se3 | 0.94 | 0.900 0.875 0.108 | 0.88 | Si5 | 2.80 |
| Se13 | 0.94 | 0.700 0.775 0.958 | 0.90 | Si5 | 2.66 |
| Se15 | 0.94 | 0.425 0.625 0.925 | 0.88 | Si5 | 2.70 |
| Se6 | 0.94 | 0.775 0.475 0.425 | 0.95 | Si2 | 2.69 |
| Se4 | 0.94 | 0.025 0.050 0.442 | 0.90 | Si3 | 2.69 |
| Se9 | 0.94 | 0.850 0.400 0.300 | 0.91 | Si3 | 2.75 |
| Se14 | 0.94 | 0.125 0.250 0.950 | 0.89 | Si6 | 2.70 |
| Se5 | 0.94 | 0.325 0.350 0.408 | 0.87 | Si2 | 2.57 |
| Se10 | 0.94 | 0.050 0.300 0.642 | 0.87 | Si4 | 2.63 |
| Se11 | 0.94 | 0.450 0.575 0.642 | 0.86 | Si4 | 2.63 |
| Se17 | 0.94 | 0.050 0.550 0.733 | 0.86 | Si6 | 2.66 |
| Se7 | 0.94 | 0.575 0.775 0.275 | 0.82 | Si2 | 2.70 |
| Se12 | 0.94 | 0.700 0.900 0.650 | 0.85 | Si4 | 2.69 |
| Se18 | 0.94 | 0.350 0.950 0.725 | 0.94 | Si6 | 2.76 |
| Se16 | 0.94 | 0.600 0.375 0.775 | 0.92 | Si6 | 2.71 |
| Se2 | 0.93 | 0.475 0.150 0.083 | 0.84 | Si1 | 2.66 |
| Se1 | 0.93 | 0.625 0.750 0.075 | 0.85 | Si1 | 2.55 |
| Se8 | 0.93 | 0.025 0.725 0.217 | 0.92 | Si3 | 2.67 |
| Si1 | 0.90 | 0.375 0.450 0.083 | 0.93 | Se2 | 1.36 |
| Si5 | 0.90 | 0.000 0.050 0.950 | 0.93 | Se14 | 1.37 |
| Si2 | 0.90 | 0.600 0.800 0.425 | 0.94 | Se6 | 1.37 |
| Si3 | 0.90 | 0.025 0.075 0.292 | 0.92 | Se9 | 1.36 |
| Si4 | 0.90 | 0.750 0.625 0.508 | 0.93 | Se6 | 1.36 |
| Si6 | 0.90 | 0.025 0.375 0.800 | 0.96 | Se17 | 1.33 |
| Hg2 | 0.61 | 0.925 0.375 0.125 | 0.46 | Se1 | 2.12 |
| Hg1 | 0.60 | 0.550 0.325 0.250 | 0.47 | Se9 | 2.11 |

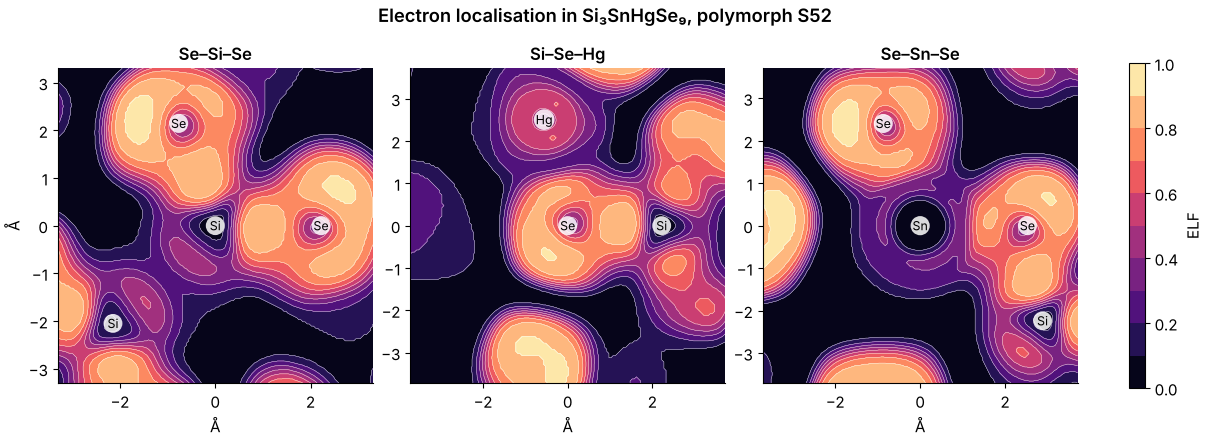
The electron localisation function of the valence electrons in planes through Se–Si–Se, Si–Se–Hg and Se–Sn–Se. Atoms within 0.35 Å of a plane are labelled, and values inside their cores mean nothing. Any specks or ragged edges where the density is low are numerical noise.

VASP averages an electron's electrostatic energy in the smooth density over a small sphere round each nucleus. Between atoms of one element, a lower energy tends to bind the core electrons more tightly. It isn't a core level, which also feels exchange and correlation, and the true shape of the atom's own shells inside its sphere. So calculated core levels can split by more or less. These are VASP's values in eV, with the atoms in order of atomic number.

```
 average (electrostatic) potential at core
       1 -90.6404       2 -90.7660       3 -90.5759       4 -90.8022       5 -90.7653
       6 -90.8221       7 -59.3813       8 -59.9382       9 -60.1526      10 -59.6733
      11 -59.8874      12 -59.8124      13 -60.0431      14 -59.3762      15 -59.8660
      16 -59.8492      17 -59.9303      18 -59.8707      19 -59.8207      20 -59.8547
      21 -59.6961      22 -59.8461      23 -59.8391      24 -59.8868      25 -84.2696
      26 -84.3400      27 -98.1474      28 -98.2168
```

| Site | Energy at the core (eV) | Below the element's mean (eV) | Madelung potential of the Bader charges (V) | Of the nominal charges (V) |
| --- | --- | --- | --- | --- |
| Si1 | -90.640 | -0.09 | -16.03 | -32.55 |
| Si2 | -90.766 | +0.04 | -14.67 | -28.65 |
| Si3 | -90.576 | -0.15 | -16.19 | -32.65 |
| Si4 | -90.802 | +0.07 | -15.97 | -31.99 |
| Si5 | -90.765 | +0.04 | -14.54 | -28.81 |
| Si6 | -90.822 | +0.09 | -15.98 | -31.97 |
| Sn1 | -84.270 | -0.04 | -9.31 | -28.30 |
| Sn2 | -84.340 | +0.04 | -9.31 | -28.12 |
| Hg1 | -98.147 | -0.03 | -5.67 | -18.93 |
| Hg2 | -98.217 | +0.03 | -5.99 | -19.55 |
| Se1 | -59.381 | -0.44 | +6.35 | +15.47 |
| Se2 | -59.938 | +0.12 | +5.68 | +16.49 |
| Se3 | -60.153 | +0.33 | +10.42 | +20.77 |
| Se4 | -59.673 | -0.14 | +12.50 | +23.64 |
| Se5 | -59.887 | +0.07 | +9.83 | +23.39 |
| Se6 | -59.812 | -0.01 | +12.52 | +23.71 |
| Se7 | -60.043 | +0.23 | +10.43 | +20.29 |
| Se8 | -59.376 | -0.44 | +6.61 | +15.98 |
| Se9 | -59.866 | +0.05 | +5.84 | +16.87 |
| Se10 | -59.849 | +0.03 | +7.91 | +18.57 |
| Se11 | -59.930 | +0.11 | +7.63 | +18.25 |
| Se12 | -59.871 | +0.05 | +7.87 | +18.75 |
| Se13 | -59.821 | 0.00 | +9.27 | +21.95 |
| Se14 | -59.855 | +0.04 | +12.80 | +24.57 |
| Se15 | -59.696 | -0.12 | +12.41 | +23.45 |
| Se16 | -59.846 | +0.03 | +7.75 | +18.33 |
| Se17 | -59.839 | +0.02 | +7.90 | +18.58 |
| Se18 | -59.887 | +0.07 | +7.80 | +18.58 |

The Madelung potentials are Ewald sums over point charges at the other nuclei. A higher one binds electrons more tightly, but it leaves out the atom's own charge and the shapes of its neighbours, so it need not follow small shifts. Their energy, E = ½ Σ qV, is -6.59 eV per atom with the Bader charges and -31.51 with the nominal ones.

## Thermal expansion and heat capacity of polymorph S52

The phonons here are calculated in the learned interatomic potential that was used for the structure search.

A harmonic crystal doesn't expand. A real one does because its frequencies change with strain, so that straining it can lower the phonons' free energy at the cost of some elastic energy. Two routes are taken. The first expands to first order about the static structure, which gives every direction. The second finds the least of the free energy over several volumes, which also gives the bulk modulus against temperature, but it keeps the static shape of the cell at each volume. Neither includes the change of frequency that the phonons' own amplitudes bring.

### Polymorph S52

The structure (P1, 28 atoms) was taken from DFT and relaxed again in the learned potential, since phonons need a structure at rest in the forces that are used. Its volume went from 27.449 to 26.575 Å³ per atom, a change of −3.2%, and the furthest that an atom moved within the cell was 0.086 Å. The conventional cell is then a = 6.653, b = 6.688 and c = 19.318 Å, with α = 86.9°, β = 86.9° and γ = 60.2°.

The force constants come from moving each of the 28 atoms of the primitive cell by ±0.02 Å along three axes, in a supercell of 1512 atoms whose shortest repeat is 36.4 Å. On a mesh of 12×12×4 wave vectors, which avoids Γ, the frequencies reach 16.83 THz and average 5.63 THz. As interpolated, the lowest is imaginary, at 0.32i THz, and the 0.08% of the modes that are imaginary or under 0.1 THz are left out of every sum.

The softest interpolated modes were calculated again in supercells that hold their wave vectors, which are given in the conventional cell's reciprocal axes.

| q | Atoms in the supercell | Lowest mode as interpolated (THz) | Calculated directly (THz) |
| --- | --- | --- | --- |
| (−9/20, −1/5, 2/5) | 560 | 0.33i | 0.71 |
| (0, 1/2, 1/2) | 56 | 0.22i | 0.74 |
| (1/3, −1/6, 0) | 168 | 0.33i | 0.62 |

The mesh's modes are spread as follows, per atom of the crystal. Each mode is divided among the elements by their shares of its kinetic energy.

| Frequency (THz) | All | Si | Se | Sn | Hg |
| --- | --- | --- | --- | --- | --- |
| 0.00 to 0.56 | 0.0182 | 0.0009 | 0.0080 | 0.0013 | 0.0080 |
| 0.56 to 1.12 | 0.1944 | 0.0072 | 0.0833 | 0.0141 | 0.0899 |
| 1.12 to 1.68 | 0.3065 | 0.0130 | 0.2137 | 0.0277 | 0.0522 |
| 1.68 to 2.24 | 0.2696 | 0.0110 | 0.2155 | 0.0251 | 0.0180 |
| 2.24 to 2.81 | 0.2345 | 0.0135 | 0.1871 | 0.0261 | 0.0078 |
| 2.81 to 3.37 | 0.2320 | 0.0201 | 0.1927 | 0.0142 | 0.0051 |
| 3.37 to 3.93 | 0.1820 | 0.0180 | 0.1520 | 0.0071 | 0.0049 |
| 3.93 to 4.49 | 0.2035 | 0.0174 | 0.1724 | 0.0084 | 0.0053 |
| 4.49 to 5.05 | 0.0538 | 0.0043 | 0.0475 | 0.0005 | 0.0015 |
| 5.05 to 5.61 | 0.0722 | 0.0035 | 0.0662 | 0.0003 | 0.0022 |
| 5.61 to 6.17 | 0.1376 | 0.0015 | 0.1255 | 0.0010 | 0.0097 |
| 6.17 to 6.73 | 0.1611 | 0.0011 | 0.1487 | 0.0040 | 0.0073 |
| 6.73 to 7.29 | 0.1722 | 0.0007 | 0.1340 | 0.0367 | 0.0009 |
| 7.29 to 7.85 | 0.1150 | 0.0004 | 0.0691 | 0.0454 | 0.0001 |
| 7.85 to 8.42 | 0.0024 | 0.0000 | 0.0013 | 0.0010 | 0.0000 |
| 10.10 to 10.66 | 0.0699 | 0.0574 | 0.0126 | 0.0000 | 0.0000 |
| 10.66 to 11.22 | 0.0015 | 0.0012 | 0.0003 | 0.0000 | 0.0000 |
| 11.78 to 12.34 | 0.1233 | 0.0999 | 0.0228 | 0.0005 | 0.0000 |
| 12.34 to 12.90 | 0.1276 | 0.1044 | 0.0225 | 0.0007 | 0.0000 |
| 12.90 to 13.46 | 0.0955 | 0.0797 | 0.0156 | 0.0001 | 0.0001 |
| 13.46 to 14.03 | 0.0799 | 0.0665 | 0.0132 | 0.0001 | 0.0000 |
| 14.03 to 14.59 | 0.1090 | 0.0911 | 0.0178 | 0.0001 | 0.0000 |
| 14.59 to 15.15 | 0.0229 | 0.0194 | 0.0035 | 0.0000 | 0.0000 |
| 15.15 to 15.71 | 0.0067 | 0.0055 | 0.0012 | 0.0000 | 0.0000 |
| 15.71 to 16.27 | 0.0038 | 0.0031 | 0.0008 | 0.0000 | 0.0000 |
| 16.27 to 16.83 | 0.0027 | 0.0021 | 0.0006 | 0.0000 | 0.0000 |

#### Heat capacity and entropy

With x = hν/kT, a mode adds k·x²eˣ/(eˣ − 1)² to the heat capacity, k[x/(eˣ − 1) − ln(1 − e⁻ˣ)] to the entropy, and hν/2 + kT ln(1 − e⁻ˣ) to the free energy. These are averaged over the mesh, and given per atom. The mean square frequency is 50.13 THz², which corresponds to a Debye temperature of (h/k)·√(5⟨ν²⟩/3) = 439 K.

| T (K) | Free energy (meV) | Energy (meV) | Entropy (k) | Cv (k) | Cv (J/(g K)) |
| --- | --- | --- | --- | --- | --- |
| 0 | 34.91 | 34.91 | 0.0000 | 0.0000 | 0.0000 |
| 30 | 34.58 | 35.57 | 0.3800 | 0.6618 | 0.0691 |
| 40 | 34.16 | 36.25 | 0.6060 | 0.9152 | 0.0956 |
| 50 | 33.54 | 37.13 | 0.8341 | 1.1310 | 0.1181 |
| 75 | 31.15 | 40.04 | 1.3762 | 1.5455 | 0.1614 |
| 100 | 27.65 | 43.71 | 1.8635 | 1.8415 | 0.1924 |
| 125 | 23.16 | 47.93 | 2.2995 | 2.0650 | 0.2157 |
| 150 | 17.77 | 52.57 | 2.6919 | 2.2380 | 0.2338 |
| 200 | 4.67 | 62.77 | 3.3715 | 2.4788 | 0.2589 |
| 250 | −11.12 | 73.80 | 3.9420 | 2.6283 | 0.2746 |
| 300 | −29.19 | 85.35 | 4.4303 | 2.7244 | 0.2846 |
| 350 | −49.21 | 97.23 | 4.8554 | 2.7887 | 0.2913 |
| 400 | −70.96 | 109.35 | 5.2309 | 2.8332 | 0.2960 |
| 450 | −94.23 | 121.63 | 5.5665 | 2.8652 | 0.2993 |
| 500 | −118.88 | 134.03 | 5.8697 | 2.8889 | 0.3018 |
| 600 | −171.81 | 159.07 | 6.3995 | 2.9207 | 0.3051 |
| 700 | −228.95 | 184.33 | 6.8513 | 2.9404 | 0.3072 |
| 800 | −289.72 | 209.73 | 7.2448 | 2.9535 | 0.3085 |
| 900 | −353.68 | 235.22 | 7.5933 | 2.9626 | 0.3095 |
| 1000 | −420.49 | 260.78 | 7.9058 | 2.9691 | 0.3102 |

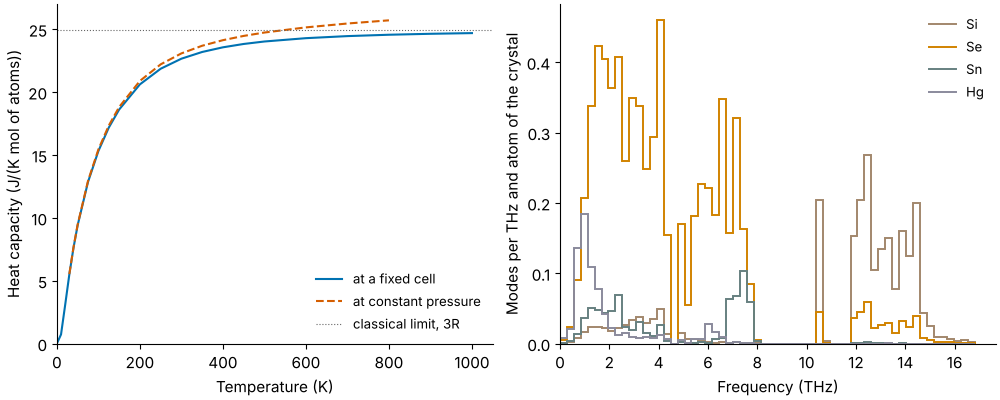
The lattice's heat capacity in S52 (left), and the density of the phonons from which it comes, divided among the elements by their shares of each mode's kinetic energy (right). The curve at constant pressure ends before the strain from warming passes 1.7% in the mean or 3% in one direction.

#### Stiffness

The cell was strained by ±0.6% in each of the six Voigt directions, with shears as engineering strains, and its atoms were relaxed each time. x, y and z are the Cartesian axes in which the conventional cell's unit vectors are a = (1.000, 0.002, 0.000), b = (0.496, 0.868, −0.001), c = (0.053, 0.033, 0.998). Stresses are in GPa, and positive in tension.

| Strain | xx | yy | zz | yz | xz | xy | Energy (meV/atom) | Largest shift (Å) |
| --- | --- | --- | --- | --- | --- | --- | --- | --- |
| +xx | 0.328 | 0.120 | 0.032 | −0.008 | 0.010 | −0.015 | 0.164 | 0.028 |
| −xx | −0.339 | −0.122 | −0.032 | 0.008 | −0.010 | 0.018 | 0.168 | 0.028 |
| +yy | 0.120 | 0.308 | 0.048 | −0.006 | 0.014 | 0.005 | 0.158 | 0.021 |
| −yy | −0.122 | −0.323 | −0.050 | 0.005 | −0.015 | −0.005 | 0.160 | 0.019 |
| +zz | 0.030 | 0.047 | 0.205 | −0.023 | 0.016 | −0.001 | 0.104 | 0.023 |
| −zz | −0.034 | −0.051 | −0.228 | 0.026 | −0.018 | 0.002 | 0.112 | 0.022 |
| +yz | −0.008 | −0.005 | −0.027 | 0.066 | −0.003 | 0.012 | 0.036 | 0.014 |
| −yz | 0.007 | 0.005 | 0.022 | −0.066 | 0.002 | −0.012 | 0.037 | 0.014 |
| +xz | 0.011 | 0.013 | 0.015 | −0.002 | 0.053 | −0.004 | 0.026 | 0.019 |
| −xz | −0.010 | −0.015 | −0.019 | 0.003 | −0.050 | 0.004 | 0.025 | 0.020 |
| +xy | −0.019 | 0.004 | −0.001 | 0.012 | −0.004 | 0.115 | 0.061 | 0.014 |
| −xy | 0.015 | −0.006 | 0.001 | −0.012 | 0.004 | −0.115 | 0.061 | 0.013 |

Each column of the stiffness is the difference between two such stresses over 0.012. So C₁₁ = (0.328 − (−0.339))/0.012 = 55.7 GPa. Making the matrix symmetric and giving it the relaxed structure's symmetry changes no entry by more than 0.1 GPa.

| C (GPa) | xx | yy | zz | yz | xz | xy |
| --- | --- | --- | --- | --- | --- | --- |
| xx | 55.7 | 20.1 | 5.3 | −1.3 | 1.7 | −2.8 |
| yy | 20.1 | 52.6 | 8.2 | −0.9 | 2.4 | 0.9 |
| zz | 5.3 | 8.2 | 36.1 | −4.1 | 2.8 | −0.2 |
| yz | −1.3 | −0.9 | −4.1 | 11.0 | −0.4 | 2.0 |
| xz | 1.7 | 2.4 | 2.8 | −0.4 | 8.5 | −0.7 |
| xy | −2.8 | 0.9 | −0.2 | 2.0 | −0.7 | 19.2 |

Its least eigenvalue is 8.1 GPa, so it resists every strain. Its inverse is the compliance S, and one over the sum of S's upper left nine entries is the static bulk modulus under even pressure, 20.4 GPa.

#### Grüneisen parameters

The force constants were calculated again in each of the twelve strained cells. A mode with eigenvector e and angular frequency ω then has γᵢ = −⟨e|∂D/∂εᵢ|e⟩/(2ω²) = −∂ln ω/∂εᵢ, where D is the dynamical matrix, and its volume parameter is the mean of γ along x, y and z. The optical modes at Γ are these. Modes within 0.005 THz share their mean. No separate long-range electric term is added to the phonons, so the splitting of longitudinal from transverse optical modes is missing at Γ and rough near it.

| Mode | THz | Mostly | γ xx | γ yy | γ zz | γ volume |
| --- | --- | --- | --- | --- | --- | --- |
| 4 | 0.58 | Se 46% | 1.53 | 1.30 | 3.61 | 2.15 |
| 5 | 0.60 | Se 70% | −0.33 | 1.72 | 4.27 | 1.89 |
| 6 | 0.71 | Se 48% | 0.72 | 1.24 | 3.46 | 1.81 |
| 7 | 0.73 | Se 51% | 1.81 | 2.31 | 3.47 | 2.53 |
| 8 | 0.85 | Se 47% | 2.67 | 3.94 | 3.38 | 3.33 |
| 9 | 0.88 | Hg 83% | −0.17 | 0.03 | 4.49 | 1.45 |
| 10 | 1.09 | Se 54% | −0.17 | 0.34 | 1.90 | 0.69 |
| 11 | 1.17 | Se 72% | 2.56 | 3.66 | 1.59 | 2.60 |
| 12 | 1.22 | Se 71% | 0.50 | 0.71 | 4.01 | 1.74 |
| 13 | 1.28 | Se 68% | 0.62 | 1.78 | 5.26 | 2.55 |
| 14 | 1.37 | Se 64% | 1.31 | 1.92 | 2.04 | 1.76 |
| 15 | 1.45 | Se 78% | 0.18 | 0.63 | 0.44 | 0.42 |
| 16 | 1.49 | Se 87% | −1.25 | −0.98 | 3.59 | 0.45 |
| 17 | 1.69 | Se 89% | 0.80 | 1.19 | −0.52 | 0.49 |
| 18 | 1.73 | Se 74% | 0.49 | 0.54 | 1.36 | 0.80 |
| 19 | 1.76 | Se 91% | 2.27 | 1.35 | −0.24 | 1.12 |
| 20 | 2.00 | Se 84% | −0.20 | −0.65 | 1.38 | 0.18 |
| 21 | 2.06 | Se 87% | 1.00 | 0.68 | 1.59 | 1.09 |
| 22 | 2.21 | Se 86% | 0.15 | 0.41 | 1.55 | 0.70 |
| 23 | 2.28 | Se 82% | −0.11 | 0.22 | 0.38 | 0.17 |
| 24 | 2.30 | Se 67% | −0.03 | −0.50 | 0.45 | −0.03 |
| 25 | 2.32 | Se 77% | 0.16 | 0.19 | 1.03 | 0.46 |
| 26 | 2.40 | Se 84% | 0.14 | 0.59 | 1.10 | 0.61 |
| 27 | 2.49 | Se 80% | −0.67 | −0.30 | 0.88 | −0.03 |
| 28 | 2.64 | Se 76% | 0.28 | 0.26 | 0.68 | 0.41 |
| 29 | 2.81 | Se 84% | 0.63 | 0.54 | 0.93 | 0.70 |
| 30 | 2.84 | Se 85% | 0.00 | −0.12 | 0.64 | 0.17 |
| 31 | 2.88 | Se 84% | 0.84 | 1.07 | 0.59 | 0.83 |
| 32 | 3.10 | Se 83% | 0.69 | 0.11 | 0.23 | 0.34 |
| 33 | 3.13 | Se 79% | 0.03 | 0.07 | 0.01 | 0.04 |
| 34 | 3.19 | Se 80% | 0.42 | 0.40 | 0.19 | 0.34 |
| 35 | 3.29 | Se 80% | 0.48 | 0.45 | 0.15 | 0.36 |
| 36 | 3.39 | Se 82% | −0.05 | 0.53 | 0.26 | 0.25 |
| 37 | 3.52 | Se 85% | 0.43 | 0.14 | 0.65 | 0.41 |
| 38 | 3.65 | Se 78% | 0.36 | 0.40 | 0.41 | 0.39 |
| 39 | 3.79 | Se 87% | 0.86 | 1.23 | 0.38 | 0.82 |
| 40 | 4.02 | Se 79% | 0.30 | 0.27 | 0.33 | 0.30 |
| 41 | 4.06 | Se 78% | 0.05 | 0.25 | 0.12 | 0.14 |
| 42 | 4.12 | Se 84% | 0.26 | 0.13 | 0.53 | 0.30 |
| 43 | 4.16 | Se 87% | 1.15 | 0.70 | 0.37 | 0.74 |
| 44 | 4.19 | Se 82% | 0.17 | 0.22 | 0.38 | 0.26 |
| 45 | 4.24 | Se 80% | 0.40 | 0.12 | 0.14 | 0.22 |
| 46 | 4.32 | Se 86% | 0.21 | 0.38 | 0.40 | 0.33 |
| 47 | 4.90 | Se 89% | 0.48 | 0.52 | −0.20 | 0.26 |
| 48 | 5.02 | Se 88% | 0.01 | 0.12 | −0.07 | 0.02 |
| 49 | 5.55 | Se 91% | 0.48 | 0.20 | −0.20 | 0.16 |
| 50 | 5.62 | Se 92% | 0.72 | 0.27 | −0.26 | 0.24 |
| 51 | 5.81 | Se 97% | 0.27 | 0.28 | 0.14 | 0.23 |
| 52 | 5.85 | Se 97% | 0.17 | 0.20 | 0.20 | 0.19 |
| 53 | 6.17 | Se 80% | 0.55 | 0.45 | −0.27 | 0.25 |
| 54 | 6.35 | Se 77% | 0.24 | 0.10 | −0.31 | 0.01 |
| 55 | 6.54 | Se 98% | 0.19 | 0.25 | 0.13 | 0.19 |
| 56 | 6.56 | Se 98% | 0.25 | 0.20 | 0.11 | 0.18 |
| 57 | 6.64 | Se 98% | 0.13 | 0.17 | 0.12 | 0.14 |
| 58 | 6.69 | Se 98% | 0.19 | 0.20 | 0.14 | 0.18 |
| 59 | 6.86 | Se 65% | 0.42 | 0.40 | 0.06 | 0.30 |
| 60 | 6.88 | Se 65% | 0.41 | 0.43 | 0.16 | 0.33 |
| 61 | 7.03 | Se 92% | 0.17 | 0.28 | 0.07 | 0.17 |
| 62 | 7.05 | Se 69% | 0.36 | 0.49 | 0.00 | 0.28 |
| 63 | 7.11 | Se 94% | 0.17 | 0.10 | 0.12 | 0.13 |
| 64 | 7.12 | Se 65% | 0.54 | 0.49 | 0.15 | 0.39 |
| 65 | 7.59 | Se 57% | −0.06 | 0.04 | 0.19 | 0.06 |
| 66 | 7.81 | Se 58% | −0.12 | −0.11 | 0.32 | 0.03 |
| 67 | 10.51 | Si 82% | 0.01 | 0.14 | 0.22 | 0.12 |
| 68 | 10.67 | Si 83% | 0.01 | −0.26 | 0.20 | −0.02 |
| 69 | 11.96 | Si 82% | 0.47 | 0.43 | −0.10 | 0.27 |
| 70 | 12.02 | Si 82% | 0.38 | 0.36 | −0.03 | 0.23 |
| 71 | 12.08 | Si 80% | 0.05 | 0.21 | 0.04 | 0.10 |
| 72 | 12.37 | Si 79% | −0.11 | 0.05 | 0.05 | 0.00 |
| 73 | 12.42 | Si 83% | 0.45 | 0.47 | 0.07 | 0.33 |
| 74 | 12.48 | Si 81% | 0.17 | 0.27 | 0.03 | 0.16 |
| 75 | 12.50 | Si 83% | 0.34 | 0.29 | 0.09 | 0.24 |
| 76 | 12.93 | Si 83% | −0.33 | −0.23 | −0.12 | −0.23 |
| 77 | 13.16 | Si 83% | 0.10 | 0.14 | 0.09 | 0.11 |
| 78 | 13.38 | Si 84% | −2.35 | −1.91 | −0.50 | −1.59 |
| 79 | 13.45 | Si 83% | 0.18 | 0.33 | 0.07 | 0.19 |
| 80 | 13.96 | Si 82% | −0.12 | −0.12 | 0.09 | −0.05 |
| 81 | 14.06 | Si 85% | −0.01 | −0.06 | 0.10 | 0.01 |
| 82 | 14.22 | Si 84% | 0.01 | 0.08 | 0.14 | 0.08 |
| 83 | 14.34 | Si 83% | −0.23 | −0.27 | 0.00 | −0.17 |
| 84 | 14.59 | Si 84% | −1.12 | −0.89 | −0.15 | −0.72 |

Over the whole mesh, with the branches numbered by frequency at each wave vector:

| Branch | Range (THz) | Mean γ | Its standard deviation | Heat capacity at 300 K (k) | Mostly |
| --- | --- | --- | --- | --- | --- |
| 1 | 0.32i to 0.81 | 31.13 | 99.41 | 0.937 | Hg 67% |
| 2 | 0.03 to 0.91 | 4.53 | 4.45 | 0.992 | Hg 54% |
| 3 | 0.28 to 1.05 | 2.56 | 2.21 | 0.998 | Hg 54% |
| 4 | 0.52 to 1.13 | 2.21 | 1.83 | 0.998 | Se 48% |
| 5 | 0.60 to 1.20 | 1.74 | 1.05 | 0.998 | Se 55% |
| 6 | 0.67 to 1.26 | 1.71 | 0.96 | 0.997 | Se 58% |
| 7 | 0.78 to 1.35 | 1.51 | 0.76 | 0.997 | Se 60% |
| 8 | 0.86 to 1.38 | 1.48 | 0.63 | 0.997 | Se 61% |
| 9 | 0.90 to 1.43 | 1.25 | 0.59 | 0.996 | Se 64% |
| 10 | 0.98 to 1.50 | 1.19 | 0.53 | 0.996 | Se 68% |
| 11 | 1.14 to 1.54 | 1.13 | 0.60 | 0.996 | Se 70% |
| 12 | 1.21 to 1.58 | 1.00 | 0.48 | 0.995 | Se 69% |
| 13 | 1.28 to 1.62 | 1.04 | 0.40 | 0.995 | Se 78% |
| 14 | 1.38 to 1.67 | 0.95 | 0.36 | 0.995 | Se 77% |
| 15 | 1.43 to 1.78 | 0.88 | 0.36 | 0.994 | Se 77% |
| 16 | 1.55 to 1.84 | 0.86 | 0.35 | 0.994 | Se 79% |
| 17 | 1.69 to 1.87 | 0.83 | 0.25 | 0.993 | Se 79% |
| 18 | 1.73 to 1.98 | 0.73 | 0.25 | 0.993 | Se 80% |
| 19 | 1.77 to 2.04 | 0.56 | 0.36 | 0.992 | Se 80% |
| 20 | 1.92 to 2.09 | 0.48 | 0.19 | 0.991 | Se 81% |
| 21 | 2.02 to 2.21 | 0.54 | 0.24 | 0.991 | Se 82% |
| 22 | 2.12 to 2.29 | 0.61 | 0.24 | 0.990 | Se 80% |
| 23 | 2.20 to 2.35 | 0.52 | 0.19 | 0.989 | Se 81% |
| 24 | 2.28 to 2.40 | 0.55 | 0.20 | 0.988 | Se 83% |
| 25 | 2.31 to 2.48 | 0.49 | 0.22 | 0.988 | Se 78% |
| 26 | 2.38 to 2.54 | 0.50 | 0.19 | 0.987 | Se 77% |
| 27 | 2.47 to 2.67 | 0.65 | 0.30 | 0.986 | Se 79% |
| 28 | 2.60 to 2.78 | 0.57 | 0.20 | 0.985 | Se 80% |
| 29 | 2.72 to 2.87 | 0.57 | 0.17 | 0.984 | Se 83% |
| 30 | 2.81 to 2.93 | 0.55 | 0.21 | 0.983 | Se 83% |
| 31 | 2.89 to 3.10 | 0.49 | 0.35 | 0.982 | Se 86% |
| 32 | 2.93 to 3.16 | 0.29 | 0.18 | 0.981 | Se 85% |
| 33 | 3.04 to 3.25 | 0.29 | 0.29 | 0.979 | Se 83% |
| 34 | 3.15 to 3.27 | 0.19 | 0.16 | 0.978 | Se 81% |
| 35 | 3.24 to 3.39 | 0.15 | 0.34 | 0.977 | Se 80% |
| 36 | 3.30 to 3.47 | 0.23 | 0.25 | 0.976 | Se 81% |
| 37 | 3.41 to 3.59 | 0.56 | 0.19 | 0.974 | Se 84% |
| 38 | 3.52 to 3.75 | 0.48 | 0.34 | 0.972 | Se 82% |
| 39 | 3.72 to 3.93 | 0.37 | 0.28 | 0.970 | Se 86% |
| 40 | 3.79 to 4.04 | 0.28 | 0.18 | 0.968 | Se 83% |
| 41 | 3.86 to 4.08 | 0.20 | 0.15 | 0.968 | Se 83% |
| 42 | 3.96 to 4.14 | 0.38 | 0.15 | 0.966 | Se 84% |
| 43 | 4.03 to 4.18 | 0.37 | 0.16 | 0.965 | Se 85% |
| 44 | 4.06 to 4.21 | 0.29 | 0.12 | 0.964 | Se 84% |
| 45 | 4.12 to 4.31 | 0.54 | 0.25 | 0.963 | Se 86% |
| 46 | 4.22 to 4.37 | 0.31 | 0.23 | 0.962 | Se 87% |
| 47 | 4.82 to 5.03 | 0.17 | 0.09 | 0.950 | Se 89% |
| 48 | 4.94 to 5.13 | 0.00 | 0.06 | 0.947 | Se 87% |
| 49 | 5.44 to 5.62 | 0.23 | 0.10 | 0.938 | Se 93% |
| 50 | 5.55 to 5.73 | 0.23 | 0.16 | 0.935 | Se 93% |
| 51 | 5.80 to 5.90 | 0.25 | 0.04 | 0.930 | Se 95% |
| 52 | 5.84 to 5.95 | 0.23 | 0.04 | 0.929 | Se 95% |
| 53 | 5.91 to 6.24 | 0.17 | 0.10 | 0.926 | Se 86% |
| 54 | 5.99 to 6.38 | −0.05 | 0.12 | 0.923 | Se 79% |
| 55 | 6.36 to 6.55 | 0.24 | 0.04 | 0.916 | Se 95% |
| 56 | 6.40 to 6.58 | 0.23 | 0.04 | 0.915 | Se 95% |
| 57 | 6.58 to 6.68 | 0.17 | 0.04 | 0.911 | Se 95% |
| 58 | 6.65 to 6.77 | 0.10 | 0.05 | 0.909 | Se 93% |
| 59 | 6.85 to 6.99 | 0.27 | 0.03 | 0.903 | Se 65% |
| 60 | 6.89 to 7.04 | 0.24 | 0.05 | 0.902 | Se 76% |
| 61 | 7.02 to 7.10 | 0.21 | 0.05 | 0.900 | Se 87% |
| 62 | 7.05 to 7.14 | 0.14 | 0.07 | 0.899 | Se 89% |
| 63 | 7.10 to 7.37 | 0.19 | 0.05 | 0.895 | Se 66% |
| 64 | 7.14 to 7.46 | 0.19 | 0.07 | 0.892 | Se 63% |
| 65 | 7.48 to 7.65 | 0.08 | 0.04 | 0.887 | Se 58% |
| 66 | 7.70 to 7.92 | 0.15 | 0.09 | 0.881 | Se 58% |
| 67 | 10.48 to 10.52 | 0.12 | 0.01 | 0.795 | Si 82% |
| 68 | 10.62 to 10.67 | 0.02 | 0.01 | 0.790 | Si 82% |
| 69 | 11.81 to 12.07 | 0.17 | 0.10 | 0.745 | Si 81% |
| 70 | 11.94 to 12.20 | 0.20 | 0.07 | 0.740 | Si 81% |
| 71 | 12.08 to 12.33 | 0.21 | 0.07 | 0.734 | Si 82% |
| 72 | 12.22 to 12.44 | 0.18 | 0.05 | 0.730 | Si 81% |
| 73 | 12.42 to 12.54 | 0.14 | 0.05 | 0.725 | Si 81% |
| 74 | 12.48 to 12.66 | 0.19 | 0.04 | 0.722 | Si 82% |
| 75 | 12.53 to 12.96 | 0.20 | 0.07 | 0.714 | Si 83% |
| 76 | 12.74 to 13.12 | 0.19 | 0.06 | 0.707 | Si 83% |
| 77 | 13.07 to 13.30 | 0.19 | 0.10 | 0.698 | Si 84% |
| 78 | 13.22 to 13.55 | 0.18 | 0.11 | 0.691 | Si 84% |
| 79 | 13.59 to 13.94 | 0.18 | 0.15 | 0.678 | Si 83% |
| 80 | 13.93 to 14.11 | 0.07 | 0.04 | 0.669 | Si 83% |
| 81 | 13.99 to 14.23 | 0.08 | 0.04 | 0.666 | Si 84% |
| 82 | 14.20 to 14.43 | 0.06 | 0.05 | 0.656 | Si 83% |
| 83 | 14.36 to 14.60 | 0.07 | 0.05 | 0.651 | Si 84% |
| 84 | 14.66 to 16.83 | −0.53 | 1.20 | 0.625 | Si 83% |

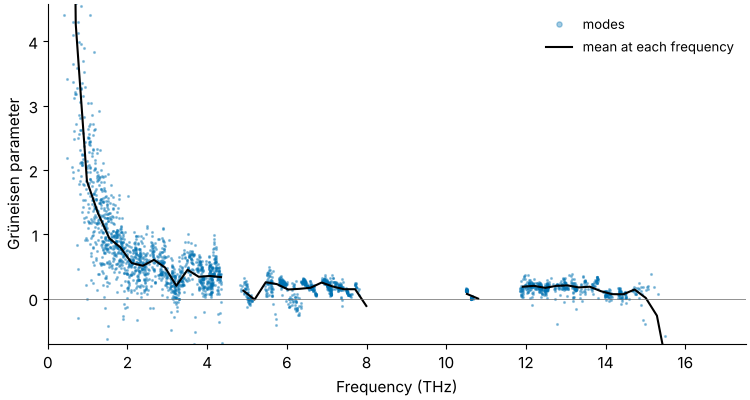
The volume Grüneisen parameters of 2,500 modes of S52 picked at random from the mesh, of which 27 lie outside the plot. A positive one softens as the crystal swells. Modes with a negative one hold 4.7% of the heat capacity at 300 K.

#### Expansion to first order

Warming at a fixed cell builds up a thermal pressure, positive in compression, whose slope with temperature is Σ c·γᵢ/V over the modes, where c is a mode's heat capacity. Letting the cell yield turns that into α = S·Σ c·γ/V. At 300 K, Cv = 2.7244 k per atom and V = 26.575 Å³ per atom, so Cv/V = 1.4154 MPa/K.

| Direction | γ, weighted by heat capacity | Thermal pressure's slope (MPa/K) | α (10⁻⁶/K) |
| --- | --- | --- | --- |
| xx | 1.039 | 1.471 | 18.83 |
| yy | 1.043 | 1.477 | 17.78 |
| zz | 0.789 | 1.117 | 27.52 |
| yz | 0.003 | 0.004 | 11.78 |
| xz | −0.050 | −0.071 | −24.84 |
| xy | 0.114 | 0.161 | 8.54 |

The first three add up to a volume coefficient of 64.1×10⁻⁶/K, and the shears are engineering strains. The tensor's principal values are 5.9, 21.5, 36.7×10⁻⁶/K. Zero-point motion alone swells the static cell by 0.23% in volume. The heat capacity at constant pressure adds T·V·α·C·α, which is 0.0507 k per atom at 300 K.

| T (K) | γ = αBV/Cv | α along a (10⁻⁶/K) | along b | along c | α volume | Volume over the static one (%) | Cp (J/(K mol of atoms)) |
| --- | --- | --- | --- | --- | --- | --- | --- |
| 30 | 2.748 | 14.81 | 18.17 | 17.28 | 46.37 | 0.319 | 5.526 |
| 40 | 2.182 | 15.61 | 18.97 | 20.13 | 50.93 | 0.368 | 7.647 |
| 50 | 1.870 | 16.20 | 19.50 | 21.91 | 53.93 | 0.421 | 9.455 |
| 75 | 1.475 | 17.16 | 20.30 | 24.16 | 58.13 | 0.562 | 12.938 |
| 100 | 1.283 | 17.72 | 20.75 | 25.14 | 60.27 | 0.710 | 15.436 |
| 125 | 1.169 | 18.08 | 21.05 | 25.65 | 61.53 | 0.862 | 17.332 |
| 150 | 1.093 | 18.32 | 21.25 | 25.96 | 62.35 | 1.017 | 18.808 |
| 200 | 1.002 | 18.60 | 21.50 | 26.30 | 63.31 | 1.332 | 20.884 |
| 250 | 0.952 | 18.75 | 21.63 | 26.47 | 63.83 | 1.650 | 22.202 |
| 300 | 0.923 | 18.84 | 21.72 | 26.57 | 64.13 | 1.969 | 23.074 |
| 350 | 0.904 | 18.89 | 21.77 | 26.63 | 64.31 | 2.291 | 23.681 |
| 400 | 0.892 | 18.92 | 21.80 | 26.67 | 64.44 | 2.612 | 24.124 |
| 450 | 0.883 | 18.94 | 21.83 | 26.69 | 64.53 | 2.935 | 24.463 |
| 500 | 0.877 | 18.96 | 21.85 | 26.72 | 64.59 | 3.258 | 24.732 |
| 600 | 0.868 | 18.98 | 21.87 | 26.74 | 64.68 | 3.904 | 25.141 |
| 700 | 0.863 | 19.00 | 21.88 | 26.76 | 64.73 | 4.551 | 25.450 |
| 800 | 0.860 | 19.01 | 21.89 | 26.77 | 64.76 | 5.199 | 25.702 |

Under 30 K the mesh is too coarse for the few modes that count. By 900 K the strain from warming has passed 1.7% in the mean or 3% in one direction, and a theory of first order gives no value.

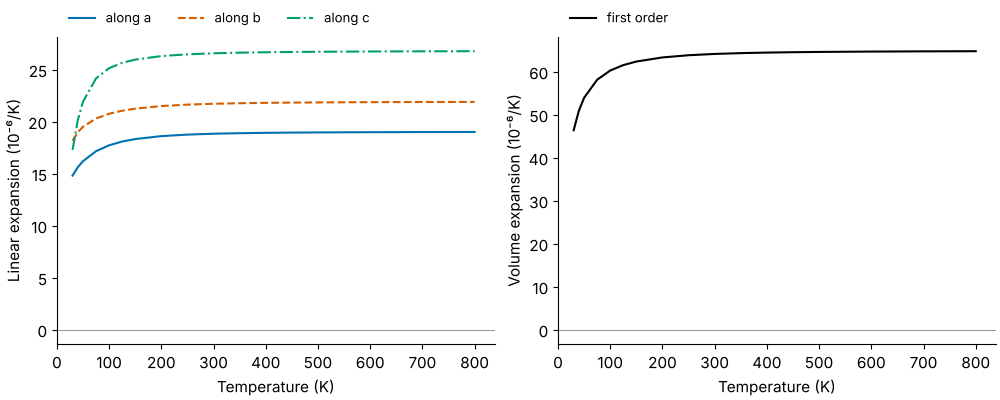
The coefficients of thermal expansion of S52, along the conventional cell's axes to first order (left) and of its volume (right). The first-order curves end before the strain from warming passes 1.7% in the mean or 3% in one direction.

#### The quasi-harmonic approximation over volume

At each of these volumes the cell's shape and the atoms were relaxed in the static potential, and the phonons were calculated again. Energies are in meV per atom, the static one being measured from the static minimum.

| Change (%) | Volume (Å³/atom) | Static energy | Static pressure (GPa) | Lowest mode (THz) | Mean (THz) | Phonons' free energy at 0 K | 300 K | 600 K | 900 K | In the fit |
| --- | --- | --- | --- | --- | --- | --- | --- | --- | --- | --- |
| −3.5 | 25.645 | 2.25 | 0.799 | 0.11 | 5.675 | 35.21 | −27.61 | −168.79 | −349.25 | no |
| −2.0 | 26.044 | 0.71 | 0.438 | 0.14 | 5.653 | 35.07 | −28.34 | −170.23 | −351.40 | no |
| −1.0 | 26.309 | 0.17 | 0.212 | 0.09i | 5.640 | 34.99 | −28.82 | −171.17 | −352.80 | no |
| 0.0 | 26.575 | 0.00 | 0.000 | 0.32i | 5.627 | 34.91 | −29.19 | −171.81 | −353.68 | no |
| 1.0 | 26.841 | 0.16 | −0.196 | 0.60i | 5.615 | 34.83 | −29.36 | −172.02 | −353.89 | no |
| 2.0 | 27.107 | 0.64 | −0.375 | 0.78i | 5.603 | 34.77 | −29.58 | −172.35 | −354.29 | no |
| 3.5 | 27.505 | 1.88 | −0.614 | 0.92i | 5.586 | 34.66 | −30.01 | −173.10 | −355.34 | no |
| 5.0 | 27.904 | 3.66 | −0.809 | 0.98i | 5.570 | 34.57 | −30.43 | −173.88 | −356.45 | no |
| 7.0 | 28.435 | 6.68 | −0.998 | 0.97i | 5.555 | 34.47 | −30.94 | −174.87 | −357.93 | no |
| 9.5 | 29.100 | 11.06 | −1.070 | 0.93i | 5.548 | 34.43 | −31.27 | −175.49 | −358.84 | no |

Modes that are imaginary or under 0.1 THz are left out of the sums, and take their entropy with them. So the fit uses the longest run of volumes round the static one in which a real lowest mode keeps a third of its frequency, the share that is left out changes by under 0.05%, the cell relaxed, and the results lie on smooth curves.

Fewer than five volumes remain, or the least free energy lies outside them even at 0 K, so this route gives no value.

#### Error bars

The first-order calculation was repeated with a supercell of 840 atoms, a mesh of 10×10×2 and strains of ±1.0%. Its lowest mode is 0.72i THz. At 300 K the two runs give the following.

| Run | α along a (10⁻⁶/K) | along b | along c | α volume | γ = αBV/Cv | Static B (GPa) | Cp (J/(K mol of atoms)) | Entropy (J/(K mol of atoms)) |
| --- | --- | --- | --- | --- | --- | --- | --- | --- |
| Main | 18.84 | 21.72 | 26.57 | 64.13 | 0.92 | 20.37 | 23.07 | 36.84 |
| Repeated | 17.76 | 19.48 | 26.87 | 61.67 | 0.89 | 20.38 | 23.01 | 36.78 |

| Value | Source | Arithmetic | Change |
| --- | --- | --- | --- |
| Volume expansion, first order (10⁻⁶/K) | supercell, mesh and strain | 61.67 − 64.13 | −2.46 |
| Grüneisen parameter, αBV/Cv | supercell, mesh and strain | 0.89 − 0.92 | −0.03 |
| Cp (J/(K mol of atoms)) | supercell, mesh and strain | 23.01 − 23.07 | −0.06 |
| Cp (J/(K mol of atoms)) | the expansion's bar | 2 × 2.46/64.13 × 0.42, which is Cp − Cv | 0.03 |
| Vibrational entropy (J/(K mol of atoms)) | supercell, mesh and strain | 36.78 − 36.84 | −0.06 |
| Static bulk modulus (GPa) | supercell, mesh and strain | 20.38 − 20.37 | 0.01 |

A value's bar is the root of the sum of the squares of its changes, and at least one in the last place that is printed.

### The polymorph's values

| At 300 K | Value | Error bar | The bar covers |
| --- | --- | --- | --- |
| Volume expansion, first order (10⁻⁶/K) | 64.1 | ±2.5 | supercell, mesh and strain |
| Grüneisen parameter, αBV/Cv | 0.92 | ±0.03 | supercell, mesh and strain |
| Cp (J/(K mol of atoms)) | 23.07 | ±0.07 | supercell, mesh and strain; the expansion's bar |
| Vibrational entropy (J/(K mol of atoms)) | 36.84 | ±0.06 | supercell, mesh and strain |
| Static bulk modulus (GPa) | 20.4 | ±0.1 | supercell, mesh and strain |
| Cp (J/(g K)) | 0.290 | ±0.001 | supercell, mesh and strain; the expansion's bar |
| Debye temperature of the hot limit, from the mean square frequency (K) | 439 | not calculated | nothing |

The linear expansion of S52 at 300 K, to first order and in 10⁻⁶/K, is:

| Run | Along a | Along b | Along c | Least principal value | Middle | Greatest |
| --- | --- | --- | --- | --- | --- | --- |
| Main | 18.8 | 21.7 | 26.6 | 5.9 | 21.5 | 36.7 |
| Repeated with other settings | 17.8 | 19.5 | 26.9 | 6.8 | 19.6 | 35.3 |

As a test, six supercells were drawn from the harmonic phonons' own distribution of displacements, with zero-point motion. This is the rms force that the harmonic constants miss in them, as a share of the whole, at the first of 100, 300 and 600 K where it passes 40%. The test's supercell is smaller than the phonons', and has harmonic constants of its own. A large share need not shift an element's mean frequency much.

| T (K) | All atoms of S52 | Si | Se | Sn | Hg |
| --- | --- | --- | --- | --- | --- |
| 300 | 24% | 21% | 24% | 21% | 51% |

No bar covers anharmonicity beyond the quasi-harmonic level or the functional's error. For S52 the route over volume gave too little to compare with, so the expansion's bar lacks the two theories' difference, which may be its largest part. With the force constants interpolated between the supercell's own wave vectors, S52 has imaginary modes down to 0.33i THz, which are left out of any sum that meets them. At q = (1/3, −1/6, 0) in the conventional cell's reciprocal axes, interpolation gives 0.33i THz, and a supercell that holds that wave vector gives 0.62 THz. So that mode is an artefact of the interpolation. False softness tends to overstate the atoms' thermal motion, and makes other values that hang on the lowest modes less sure. For Hg in S52 51% of the rms force isn't harmonic at 300 K, so that element's motion is rough from there. No separate long-range electric term is added to the phonons, so the splitting of longitudinal from transverse optical modes is missing at Γ and rough near it. Values above room temperature assume that the phase survives.

## Thermal conductivity of the lattice of polymorph S52

The phonons here are calculated in the learned interatomic potential that was used for the structure search.

Phonons carry heat in two ways. Each mode travels as a particle until it is scattered, which gives κ = Σ c·v·v·τ/V from its heat capacity c, group velocity v and lifetime τ. Where branches lie closer together than their widths, heat also passes between them like a wave. That second part, the coherence, comes from the terms of the Green–Kubo formula that join two different branches at one wave vector, each weighted by a Lorentzian of their difference in frequency with the sum of their widths. It is negligible in simple crystals, but its share grows with temperature, and it can dominate in large or soft cells. Both need the modes' widths, and so the cubic part of the energy.

### Polymorph S52

The structure (28 atoms in the primitive cell) is at rest in the potential, and its harmonic constants come from a supercell of 1512 atoms.

#### How anharmonic it is

Six supercells were drawn at each temperature from the harmonic phonons' own distribution of displacements, with zero-point motion and without modes under 0.3 THz. The measure is the rms of the force that the harmonic constants miss, over the rms of the whole force. The test's supercell is smaller than the phonons', and has harmonic constants of its own. Perturbation theory is taken here to be rough where that passes 0.4.

| T (K) | All atoms | Si | Se | Sn | Hg |
| --- | --- | --- | --- | --- | --- |
| 100 | 0.154 | 0.144 | 0.159 | 0.134 | 0.250 |
| 300 | 0.239 | 0.208 | 0.235 | 0.208 | 0.510 |
| 600 | 0.327 | 0.316 | 0.318 | 0.299 | 0.547 |

#### Third-order force constants

Each atom of the primitive cell was moved by ±0.03 Å along each axis, together with each atom within 6.42 Å of it, in a supercell of 196 atoms. That took 38,520 supercells. From the force F on a third atom, Φ = −[F(+,+) − F(+,−) − F(−,+) + F(−,−)]/(4h²), where h is the step. The constants were kept for the 19,456 ordered sets of three atoms, the first in the primitive cell, that all lie within that range of one another. They should not depend on the order of the three, and averaging over the orders changed them by 0.55%. They should also sum to zero over any one atom, since moving the whole crystal costs nothing. The cut-off breaks that rule slightly, and restoring it changed them by 1.41%.

#### Widths

A mode decays into two others, or merges with one, at a rate given by the golden rule, and its width is that rate over 2π. The sum runs over a mesh of 192 wave vectors, of which 98 are distinct, with tetrahedra for the conservation of energy. Natural isotopes add a width that doesn't depend on temperature. Widths here are full widths in THz, and a lifetime is τ = 1/(2π × width). These are the optical modes at Γ. The rule fails for a mode that is wider than its frequency, and overstates the isotopes' width in a flat branch. No separate long-range electric term is added to the phonons, so the splitting of longitudinal from transverse optical modes is missing at Γ and rough near it.

| Mode | THz | Width at 100 K | 300 K | 600 K | From isotopes | Lifetime at 300 K (ps) |
| --- | --- | --- | --- | --- | --- | --- |
| 4 | 0.58 | 0.0766 | 0.2312 | 0.4627 | 0.0000 | 0.688 |
| 5 | 0.60 | 0.0648 | 0.1949 | 0.3899 | 0.0000 | 0.817 |
| 6 | 0.71 | 0.0775 | 0.2337 | 0.4676 | 0.0000 | 0.681 |
| 7 | 0.73 | 0.1206 | 0.3630 | 0.7264 | 0.0000 | 0.438 |
| 8 | 0.85 | 0.1314 | 0.3961 | 0.7927 | 0.0001 | 0.402 |
| 9 | 0.88 | 0.0608 | 0.1871 | 0.3753 | 0.0001 | 0.850 |
| 10 | 1.09 | 0.0142 | 0.0436 | 0.0875 | 0.0001 | 3.64 |
| 11 | 1.17 | 0.0992 | 0.3001 | 0.6008 | 0.0002 | 0.530 |
| 12 | 1.22 | 0.0369 | 0.1121 | 0.2246 | 0.0002 | 1.42 |
| 13 | 1.28 | 0.0161 | 0.0494 | 0.0990 | 0.0003 | 3.21 |
| 14 | 1.37 | 0.0248 | 0.0770 | 0.1545 | 0.0003 | 2.06 |
| 15 | 1.45 | 0.0404 | 0.1237 | 0.2481 | 0.0005 | 1.28 |
| 16 | 1.49 | 0.0662 | 0.2007 | 0.4022 | 0.0008 | 0.790 |
| 17 | 1.69 | 0.0120 | 0.0375 | 0.0756 | 0.0008 | 4.16 |
| 18 | 1.73 | 0.0256 | 0.0783 | 0.1571 | 0.0009 | 2.01 |
| 19 | 1.76 | 0.0083 | 0.0264 | 0.0534 | 0.0020 | 5.59 |
| 20 | 2.00 | 0.0168 | 0.0522 | 0.1049 | 0.0025 | 2.91 |
| 21 | 2.06 | 0.0466 | 0.1436 | 0.2881 | 0.0005 | 1.11 |
| 22 | 2.21 | 0.0255 | 0.0784 | 0.1573 | 0.0015 | 1.99 |
| 23 | 2.28 | 0.0164 | 0.0505 | 0.1014 | 0.0033 | 2.95 |
| 24 | 2.30 | 0.0171 | 0.0525 | 0.1054 | 0.0015 | 2.94 |
| 25 | 2.32 | 0.0155 | 0.0486 | 0.0976 | 0.0020 | 3.15 |
| 26 | 2.40 | 0.0207 | 0.0634 | 0.1271 | 0.0030 | 2.40 |
| 27 | 2.49 | 0.0248 | 0.0759 | 0.1522 | 0.0015 | 2.06 |
| 28 | 2.64 | 0.0418 | 0.1303 | 0.2618 | 0.0026 | 1.20 |
| 29 | 2.81 | 0.0398 | 0.1240 | 0.2493 | 0.0016 | 1.27 |
| 30 | 2.84 | 0.0301 | 0.0919 | 0.1843 | 0.0022 | 1.69 |
| 31 | 2.88 | 0.0296 | 0.0921 | 0.1850 | 0.0024 | 1.68 |
| 32 | 3.10 | 0.0209 | 0.0644 | 0.1293 | 0.0019 | 2.40 |
| 33 | 3.13 | 0.0250 | 0.0783 | 0.1574 | 0.0071 | 1.86 |
| 34 | 3.19 | 0.0319 | 0.0974 | 0.1953 | 0.0064 | 1.53 |
| 35 | 3.29 | 0.0309 | 0.0950 | 0.1906 | 0.0044 | 1.60 |
| 36 | 3.39 | 0.0255 | 0.0779 | 0.1564 | 0.0087 | 1.84 |
| 37 | 3.52 | 0.0895 | 0.2824 | 0.5697 | 0.0119 | 0.541 |
| 38 | 3.65 | 0.0463 | 0.1405 | 0.2815 | 0.0076 | 1.07 |
| 39 | 3.79 | 0.0720 | 0.2145 | 0.4290 | 0.0100 | 0.709 |
| 40 | 4.02 | 0.0327 | 0.0988 | 0.1980 | 0.0082 | 1.49 |
| 41 | 4.06 | 0.0265 | 0.0798 | 0.1598 | 0.0078 | 1.82 |
| 42 | 4.12 | 0.0575 | 0.1698 | 0.3392 | 0.0088 | 0.891 |
| 43 | 4.16 | 0.0723 | 0.2153 | 0.4305 | 0.0184 | 0.681 |
| 44 | 4.19 | 0.0441 | 0.1314 | 0.2629 | 0.0096 | 1.13 |
| 45 | 4.24 | 0.0195 | 0.0588 | 0.1177 | 0.0069 | 2.42 |
| 46 | 4.32 | 0.0876 | 0.2562 | 0.5113 | 0.0111 | 0.595 |
| 47 | 4.90 | 0.0399 | 0.1202 | 0.2409 | 0.0171 | 1.16 |
| 48 | 5.02 | 0.0350 | 0.1065 | 0.2138 | 0.0129 | 1.33 |
| 49 | 5.55 | 0.0407 | 0.1204 | 0.2408 | 0.0138 | 1.19 |
| 50 | 5.62 | 0.0381 | 0.1126 | 0.2254 | 0.0380 | 1.06 |
| 51 | 5.81 | 0.0151 | 0.0491 | 0.0996 | 0.0276 | 2.08 |
| 52 | 5.85 | 0.0138 | 0.0449 | 0.0912 | 0.0682 | 1.41 |
| 53 | 6.17 | 0.0655 | 0.1912 | 0.3817 | 0.0140 | 0.776 |
| 54 | 6.35 | 0.2479 | 0.7315 | 1.4610 | 0.0148 | 0.213 |
| 55 | 6.54 | 0.0159 | 0.0540 | 0.1109 | 0.0106 | 2.47 |
| 56 | 6.56 | 0.0137 | 0.0467 | 0.0961 | 0.0118 | 2.72 |
| 57 | 6.64 | 0.0136 | 0.0530 | 0.1116 | 0.0552 | 1.47 |
| 58 | 6.69 | 0.0189 | 0.0675 | 0.1400 | 0.0415 | 1.46 |
| 59 | 6.86 | 0.0117 | 0.0324 | 0.0643 | 0.0048 | 4.29 |
| 60 | 6.88 | 0.0134 | 0.0371 | 0.0737 | 0.0109 | 3.32 |
| 61 | 7.03 | 0.0196 | 0.0646 | 0.1324 | 0.0227 | 1.82 |
| 62 | 7.05 | 0.0148 | 0.0414 | 0.0828 | 0.0449 | 1.84 |
| 63 | 7.11 | 0.0247 | 0.0836 | 0.1711 | 0.1902 | 0.581 |
| 64 | 7.12 | 0.0143 | 0.0397 | 0.0791 | 0.0064 | 3.45 |
| 65 | 7.59 | 0.0110 | 0.0393 | 0.0820 | 0.0416 | 1.97 |
| 66 | 7.81 | 0.0244 | 0.0667 | 0.1326 | 0.0440 | 1.44 |
| 67 | 10.51 | 0.0317 | 0.0960 | 0.1942 | 0.3765 | 0.337 |
| 68 | 10.67 | 0.0604 | 0.1528 | 0.3012 | 0.0077 | 0.992 |
| 69 | 11.96 | 0.0188 | 0.0671 | 0.1377 | 0.0188 | 1.85 |
| 70 | 12.02 | 0.0184 | 0.0620 | 0.1263 | 0.0139 | 2.10 |
| 71 | 12.08 | 0.0487 | 0.1284 | 0.2542 | 0.0122 | 1.13 |
| 72 | 12.37 | 0.0724 | 0.1641 | 0.3176 | 0.0307 | 0.817 |
| 73 | 12.42 | 0.0350 | 0.0911 | 0.1797 | 0.0011 | 1.73 |
| 74 | 12.48 | 0.0359 | 0.1069 | 0.2146 | 0.0839 | 0.834 |
| 75 | 12.50 | 0.0199 | 0.0611 | 0.1231 | 0.0714 | 1.20 |
| 76 | 12.93 | 0.0971 | 0.2799 | 0.5580 | 0.0149 | 0.540 |
| 77 | 13.16 | 0.0659 | 0.1749 | 0.3453 | 0.0180 | 0.825 |
| 78 | 13.38 | 0.0354 | 0.0946 | 0.1870 | 0.0117 | 1.50 |
| 79 | 13.45 | 0.0734 | 0.2113 | 0.4210 | 0.0679 | 0.570 |
| 80 | 13.96 | 0.1144 | 0.3122 | 0.6171 | 0.0426 | 0.449 |
| 81 | 14.06 | 0.0509 | 0.1226 | 0.2379 | 0.1377 | 0.611 |
| 82 | 14.22 | 0.0649 | 0.1445 | 0.2775 | 0.0014 | 1.09 |
| 83 | 14.34 | 0.0629 | 0.1606 | 0.3145 | 0.0574 | 0.730 |
| 84 | 14.59 | 0.0555 | 0.1429 | 0.2800 | 0.0003 | 1.11 |

Over the whole mesh at 300 K, with the branches numbered by frequency and the means weighted by heat capacity:

| Branch | Mean THz | Heat capacity (kJ/(m³ K)) | Mean speed (km/s) | Mean width (THz) | Particle conductivity (mW/(m K)) |
| --- | --- | --- | --- | --- | --- |
| 1 | 0.57 | 17.9 | 2.059 | 0.2112 | 91.1 |
| 2 | 0.75 | 18.4 | 0.889 | 0.0957 | 35.0 |
| 3 | 0.84 | 18.4 | 0.734 | 0.0924 | 19.3 |
| 4 | 0.93 | 18.5 | 0.671 | 0.0855 | 8.7 |
| 5 | 1.00 | 18.5 | 0.665 | 0.0753 | 10.0 |
| 6 | 1.08 | 18.5 | 0.602 | 0.0762 | 7.5 |
| 7 | 1.15 | 18.5 | 0.619 | 0.0708 | 9.2 |
| 8 | 1.22 | 18.5 | 0.568 | 0.0671 | 7.6 |
| 9 | 1.28 | 18.5 | 0.565 | 0.0635 | 9.7 |
| 10 | 1.35 | 18.5 | 0.489 | 0.0556 | 7.8 |
| 11 | 1.42 | 18.5 | 0.471 | 0.0572 | 6.0 |
| 12 | 1.47 | 18.5 | 0.426 | 0.0628 | 4.2 |
| 13 | 1.53 | 18.5 | 0.399 | 0.0581 | 4.5 |
| 14 | 1.59 | 18.5 | 0.348 | 0.0552 | 3.3 |
| 15 | 1.67 | 18.4 | 0.403 | 0.0602 | 3.5 |
| 16 | 1.74 | 18.4 | 0.386 | 0.0606 | 3.4 |
| 17 | 1.79 | 18.4 | 0.262 | 0.0530 | 1.7 |
| 18 | 1.86 | 18.4 | 0.328 | 0.0565 | 2.8 |
| 19 | 1.94 | 18.4 | 0.322 | 0.0687 | 2.3 |
| 20 | 2.01 | 18.4 | 0.246 | 0.0569 | 1.3 |
| 21 | 2.11 | 18.4 | 0.327 | 0.0560 | 2.7 |
| 22 | 2.20 | 18.4 | 0.317 | 0.0495 | 3.0 |
| 23 | 2.27 | 18.4 | 0.225 | 0.0488 | 1.4 |
| 24 | 2.33 | 18.3 | 0.230 | 0.0514 | 1.2 |
| 25 | 2.40 | 18.3 | 0.275 | 0.0667 | 1.7 |
| 26 | 2.47 | 18.3 | 0.282 | 0.0689 | 1.4 |
| 27 | 2.58 | 18.3 | 0.274 | 0.1160 | 1.0 |
| 28 | 2.68 | 18.3 | 0.248 | 0.1331 | 0.6 |
| 29 | 2.79 | 18.3 | 0.262 | 0.1074 | 0.8 |
| 30 | 2.86 | 18.2 | 0.195 | 0.1153 | 0.4 |
| 31 | 2.96 | 18.2 | 0.303 | 0.1042 | 1.7 |
| 32 | 3.02 | 18.2 | 0.276 | 0.0753 | 1.2 |
| 33 | 3.13 | 18.2 | 0.322 | 0.0972 | 1.6 |
| 34 | 3.20 | 18.2 | 0.238 | 0.0773 | 1.0 |
| 35 | 3.30 | 18.1 | 0.279 | 0.1200 | 1.3 |
| 36 | 3.38 | 18.1 | 0.231 | 0.1449 | 0.4 |
| 37 | 3.51 | 18.1 | 0.236 | 0.2668 | 0.3 |
| 38 | 3.64 | 18.0 | 0.321 | 0.2158 | 0.7 |
| 39 | 3.79 | 18.0 | 0.262 | 0.1412 | 0.7 |
| 40 | 3.89 | 18.0 | 0.266 | 0.1094 | 0.8 |
| 41 | 3.94 | 18.0 | 0.258 | 0.1039 | 0.8 |
| 42 | 4.03 | 17.9 | 0.214 | 0.1352 | 0.5 |
| 43 | 4.08 | 17.9 | 0.188 | 0.1330 | 0.4 |
| 44 | 4.13 | 17.9 | 0.191 | 0.1157 | 0.4 |
| 45 | 4.20 | 17.9 | 0.233 | 0.1684 | 0.5 |
| 46 | 4.29 | 17.8 | 0.187 | 0.2661 | 0.2 |
| 47 | 4.94 | 17.6 | 0.235 | 0.1423 | 0.4 |
| 48 | 5.05 | 17.6 | 0.226 | 0.1248 | 0.5 |
| 49 | 5.52 | 17.4 | 0.270 | 0.1432 | 0.6 |
| 50 | 5.61 | 17.4 | 0.250 | 0.1634 | 0.7 |
| 51 | 5.85 | 17.3 | 0.166 | 0.1147 | 0.3 |
| 52 | 5.89 | 17.2 | 0.183 | 0.1039 | 0.4 |
| 53 | 6.04 | 17.2 | 0.411 | 0.1921 | 1.0 |
| 54 | 6.17 | 17.1 | 0.467 | 0.4600 | 0.6 |
| 55 | 6.44 | 17.0 | 0.205 | 0.0852 | 0.6 |
| 56 | 6.48 | 17.0 | 0.197 | 0.0957 | 0.5 |
| 57 | 6.63 | 16.9 | 0.122 | 0.1296 | 0.1 |
| 58 | 6.71 | 16.9 | 0.142 | 0.2173 | 0.1 |
| 59 | 6.93 | 16.8 | 0.156 | 0.0794 | 0.4 |
| 60 | 7.00 | 16.7 | 0.161 | 0.1207 | 0.5 |
| 61 | 7.06 | 16.7 | 0.118 | 0.1669 | 0.1 |
| 62 | 7.10 | 16.7 | 0.131 | 0.2029 | 0.1 |
| 63 | 7.26 | 16.6 | 0.296 | 0.0648 | 1.8 |
| 64 | 7.35 | 16.6 | 0.345 | 0.0626 | 2.6 |
| 65 | 7.54 | 16.5 | 0.191 | 0.1426 | 0.6 |
| 66 | 7.76 | 16.3 | 0.244 | 0.1901 | 0.9 |
| 67 | 10.50 | 14.7 | 0.059 | 0.7472 | 0.0 |
| 68 | 10.64 | 14.7 | 0.049 | 0.6950 | 0.0 |
| 69 | 11.91 | 13.8 | 0.343 | 0.1404 | 0.9 |
| 70 | 12.07 | 13.7 | 0.465 | 0.1356 | 1.5 |
| 71 | 12.22 | 13.6 | 0.450 | 0.1479 | 1.5 |
| 72 | 12.34 | 13.5 | 0.317 | 0.1586 | 0.8 |
| 73 | 12.49 | 13.4 | 0.162 | 0.1922 | 0.2 |
| 74 | 12.55 | 13.4 | 0.238 | 0.1891 | 0.4 |
| 75 | 12.79 | 13.2 | 0.536 | 0.1387 | 2.1 |
| 76 | 12.98 | 13.1 | 0.553 | 0.1737 | 1.8 |
| 77 | 13.20 | 13.0 | 0.313 | 0.2501 | 0.4 |
| 78 | 13.42 | 12.8 | 0.432 | 0.2416 | 0.8 |
| 79 | 13.75 | 12.6 | 0.446 | 0.2632 | 1.0 |
| 80 | 14.00 | 12.4 | 0.251 | 0.2687 | 0.2 |
| 81 | 14.09 | 12.4 | 0.310 | 0.2527 | 0.3 |
| 82 | 14.35 | 12.2 | 0.297 | 0.2353 | 0.4 |
| 83 | 14.50 | 12.1 | 0.360 | 0.2262 | 0.5 |
| 84 | 15.17 | 11.6 | 2.574 | 0.1935 | 48.8 |

The heat capacity comes to 1.42 MJ/(m³ K), and the last column to 0.340 W/(m K). The mean mode moves at 0.36 km/s and has a width of 0.14 THz, against a mean spacing between branches of 16.83/84 = 0.20 THz. Weighted by the particle conductivity, the median speed is 1.76 km/s, the median lifetime 3.1 ps and the median mean free path 5.2 nm.

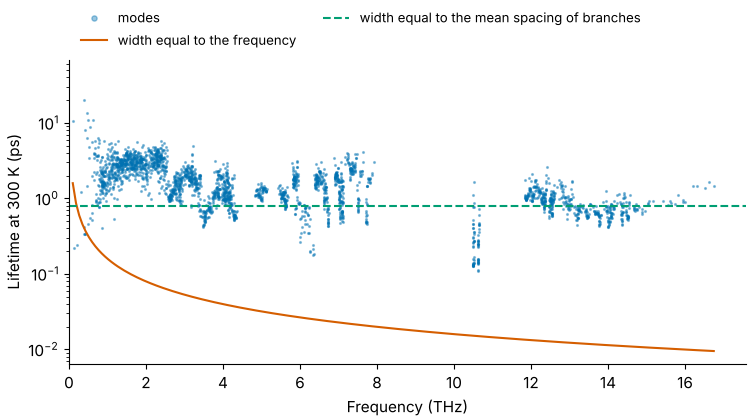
The lifetimes at 300 K of 2,500 modes of S52, picked at random from the mesh's distinct wave vectors. Modes below the dashed line overlap their neighbours, as do some above it where branches crowd. Below the solid line a mode would hardly oscillate, and 5 of those drawn lie there.

#### The conductivity

Conductivities are in W/(m K). x, y and z are the Cartesian axes in which the conventional cell's unit vectors are a = (1.000, 0.002, 0.000), b = (0.496, 0.868, −0.001), c = (0.053, 0.033, 0.998).

| T (K) | xx | yy | zz | yz | xz | xy | Mean as particles | Mean between branches | Mean in total | Width ÷ frequency, capped at 100%, mean by heat capacity |
| --- | --- | --- | --- | --- | --- | --- | --- | --- | --- | --- |
| 50 | 1.800 | 1.892 | 1.071 | −0.074 | −0.238 | 0.553 | 1.544 | 0.043 | 1.587 | 0.9% |
| 100 | 1.045 | 1.073 | 0.590 | −0.045 | −0.101 | 0.275 | 0.810 | 0.092 | 0.903 | 1.5% |
| 150 | 0.822 | 0.830 | 0.463 | −0.039 | −0.055 | 0.183 | 0.577 | 0.128 | 0.705 | 2.0% |
| 200 | 0.723 | 0.722 | 0.412 | −0.037 | −0.031 | 0.136 | 0.463 | 0.156 | 0.619 | 2.5% |
| 300 | 0.621 | 0.613 | 0.365 | −0.036 | −0.005 | 0.090 | 0.340 | 0.193 | 0.533 | 3.6% |
| 400 | 0.562 | 0.552 | 0.341 | −0.036 | 0.008 | 0.068 | 0.269 | 0.216 | 0.485 | 4.6% |
| 500 | 0.523 | 0.513 | 0.327 | −0.036 | 0.015 | 0.054 | 0.222 | 0.233 | 0.454 | 5.6% |
| 600 | 0.496 | 0.485 | 0.318 | −0.036 | 0.021 | 0.046 | 0.188 | 0.245 | 0.433 | 6.6% |
| 750 | 0.469 | 0.458 | 0.311 | −0.036 | 0.026 | 0.037 | 0.153 | 0.260 | 0.413 | 8.2% |
| 900 | 0.452 | 0.440 | 0.308 | −0.036 | 0.029 | 0.031 | 0.129 | 0.271 | 0.400 | 9.7% |

At 300 K the principal values are 0.359, 0.530 and 0.710, and the terms between branches give 36% of the mean. From 300 to 600 K the mean goes as T to the power −0.30, where particles with a classical heat capacity would give −1. The value at 50 K hangs on few modes, and is the least sure.

With the heat capacity C, the mean conductivity gives the diffusivity κ/C, which sets how fast a change of temperature spreads, and the effusivity √(κC), which sets how much heat a surface takes up.

| T (K) | κ (W/(m K)) | C (MJ/(m³ K)) | Diffusivity (mm²/s) | Effusivity (W √s/(m² K)) |
| --- | --- | --- | --- | --- |
| 100 | 0.903 | 0.957 | 0.943 | 930 |
| 300 | 0.533 | 1.42 | 0.377 | 870 |
| 600 | 0.433 | 1.52 | 0.286 | 810 |

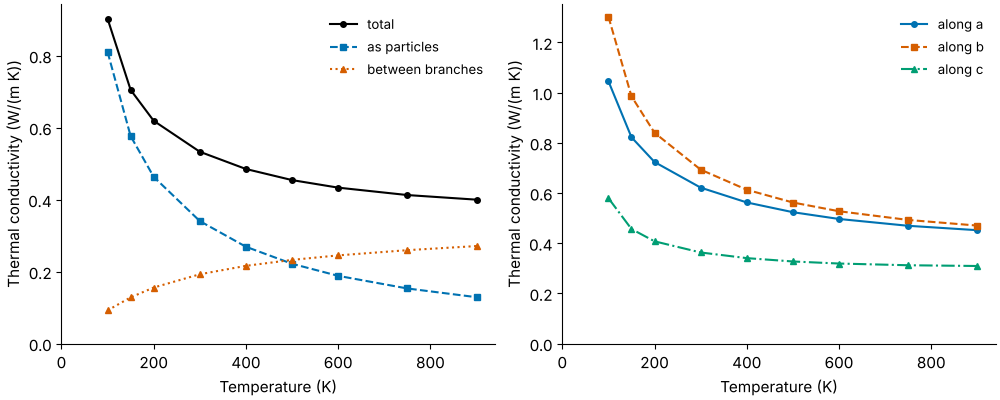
The lattice's thermal conductivity of S52, from the first run (on a mesh, with Lorentzian lines), as the mean over directions with its two parts (left), and in total along the conventional cell's axes (right).

#### Which phonons carry it

| Frequency (THz) | Particle conductivity at 300 K (mW/(m K)) |
| --- | --- |
| 0.00 to 0.84 | 152.2 |
| 0.84 to 1.67 | 74.6 |
| 1.67 to 2.51 | 23.7 |
| 2.51 to 3.35 | 9.9 |
| 3.35 to 4.19 | 5.1 |
| 4.19 to 5.02 | 1.0 |
| 5.02 to 5.86 | 1.8 |
| 5.86 to 6.70 | 3.3 |
| 6.70 to 7.54 | 5.7 |
| 7.54 to 8.37 | 1.4 |
| 8.37 to 9.21 | 0.0 |
| 9.21 to 10.05 | 0.0 |
| 10.05 to 10.89 | 0.0 |
| 10.89 to 11.72 | 0.0 |
| 11.72 to 12.56 | 5.0 |
| 12.56 to 13.40 | 5.0 |
| 13.40 to 14.24 | 2.0 |
| 14.24 to 15.07 | 4.3 |
| 15.07 to 15.91 | 21.0 |
| 15.91 to 16.75 | 24.4 |

| Mean free path up to (nm) | Share of the particle conductivity |
| --- | --- |
| 0.24 | 1.0% |
| 0.48 | 4.3% |
| 0.96 | 12.1% |
| 1.9 | 28.0% |
| 3.9 | 43.8% |
| 7.7 | 62.3% |
| 15 | 74.3% |
| 31 | 82.5% |
| 62 | 92.2% |

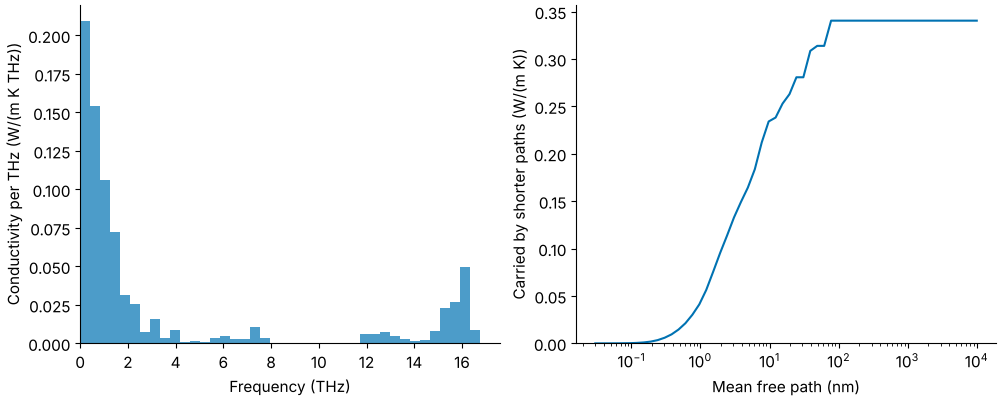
Which phonons of S52 carry the particle part of the conductivity at 300 K, by frequency (left) and accumulated over mean free path (right). Half of it comes from under 1.1 THz, and half from paths shorter than 5.2 nm.

Walls a distance L apart add a rate of about v/L to each mode. This is the mean conductivity with them, taking the terms between branches as unchanged, beside that of an isotopically pure crystal.

| T (K) | Large crystal | L = 10 nm | L = 30 nm | L = 100 nm | L = 1,000 nm | No isotopes |
| --- | --- | --- | --- | --- | --- | --- |
| 100 | 0.903 | 0.412 | 0.560 | 0.708 | 0.867 | 0.936 |
| 300 | 0.533 | 0.401 | 0.457 | 0.499 | 0.529 | 0.548 |
| 600 | 0.433 | 0.382 | 0.408 | 0.423 | 0.432 | 0.439 |

#### Convergence

At 300 K, as means over directions in W/(m K):

| Run | Wave vectors | Range of the constants (Å) | As particles | Between branches | Total |
| --- | --- | --- | --- | --- | --- |
| Main | 192 | 6.42 | 0.340 | 0.193 | 0.533 |
| Coarser mesh | 84 | 6.42 | 0.407 | 0.180 | 0.587 |
| Coarser mesh and shorter range | 84 | 5.26 | 0.522 | 0.171 | 0.693 |

The runs' differences give an error bar on the mean at 300 K. Where the finer mesh gives more, what a mesh misses is taken to go as its spacing.

| Source | Arithmetic | Change (W/(m K)) |
| --- | --- | --- |
| Mesh | 0.587 − 0.533 | 0.054 |
| Range of the constants | 0.693 − 0.587 | 0.106 |

The root of the sum of their squares is 0.119 W/(m K).

A finite mesh misses the longest sound waves, and relaxation times treat collisions that keep the crystal momentum as if they resisted the flow. Both tend to make the value too low, and leaving out four-phonon scattering and defects makes it too high.

### The polymorph's values

At 300 K the mean is 0.53 ± 0.12 W/(m K). That bar is the mean's alone, and covers the mesh and the range of the third-order constants, but those constants weren't tested against DFT for S52. It doesn't cover the harmonic supercell's size, four-phonon scattering, the shift of frequencies with temperature or defects, which may matter more.

At 300 K S52 conducts 0.622, 0.693 and 0.363 W/(m K) along its conventional axes a, b and c. Half of its particle part comes from mean free paths under 5.2 nm, and grains of 30 nm would bring the mean down to 0.457 W/(m K).

The formula for the coherence counts beating within one layer, chain or molecular unit as flow, even where no force joins that unit to the next. So it can overstate the conductivity across weak bonds, and with it the mean, which the bar doesn't cover. In S52 a coarser mesh changes the value at 300 K by 10%, so it isn't converged to better than that. In S52 a shorter range for the third-order constants changes the value by 18%, so it isn't converged in that range. With the force constants interpolated between the supercell's own wave vectors, S52 has imaginary modes down to 0.33i THz, which are left out of any sum that meets them. At q = (1/3, −1/6, 0) in the conventional cell's reciprocal axes, interpolation gives 0.33i THz, and a supercell that holds that wave vector gives 0.62 THz. So that mode is an artefact of the interpolation. False softness tends to overstate the atoms' thermal motion, and makes other values that hang on the lowest modes less sure. For Hg in S52 51% of the rms force isn't harmonic at 300 K, so that element's motion is rough from there. No separate long-range electric term is added to the phonons, so the splitting of longitudinal from transverse optical modes is missing at Γ and rough near it. The values are for a perfect crystal, and assume that the phase survives at each temperature.



## Local structure and the atoms' vibrations of polymorph S52

The phonons here are calculated in the learned interatomic potential that was used for the structure search.

Total scattering and X-ray absorption fine structure see distances between atoms, blurred by vibration. Neighbours tend to move together, so the blur is less than their separate motions would give. For two atoms joined by the unit vector d, the mean square relative displacement is σ² = d·U₁·d + d·U₂·d − 2⟨(d·u₁)(d·u₂)⟩, where U is an atom's own mean square displacement and the last term is summed over all the phonons with their phases.

### Polymorph S52

The phonons are the learned potential's, from a supercell of 1512 atoms and a mesh of 12×12×4 wave vectors. Distances are those of its static structure, with no thermal expansion.

#### Near contacts

Each row is a set of contacts that symmetry makes equal, in the first shell of its two elements. Two elements are listed if their shortest distance is within 1.25 times the larger of their nearest-neighbour distances. A shell ends at the widest gap in their distances that begins within 1.35 times the shortest. σ² is in Å². The last column is the share of the two atoms' separate motion at 300 K that their moving together removes.

| Pair | Length (Å) | In the primitive cell | σ² at 20 K | σ² at 100 K | σ² at 200 K | σ² at 300 K | σ² at 450 K | σ² at 600 K | Correlation |
| --- | --- | --- | --- | --- | --- | --- | --- | --- | --- |
| Si–Se | 2.210 | 1 | 0.0018 | 0.0019 | 0.0022 | 0.0026 | 0.0034 | 0.0043 | 90% |
| Si–Se | 2.216 | 1 | 0.0019 | 0.0019 | 0.0022 | 0.0026 | 0.0034 | 0.0043 | 89% |
| Si–Se | 2.259 | 1 | 0.0020 | 0.0020 | 0.0023 | 0.0028 | 0.0036 | 0.0046 | 91% |
| Si–Se | 2.262 | 1 | 0.0020 | 0.0020 | 0.0023 | 0.0028 | 0.0037 | 0.0047 | 90% |
| Si–Se | 2.263 | 1 | 0.0020 | 0.0021 | 0.0024 | 0.0029 | 0.0039 | 0.0049 | 88% |
| Si–Se | 2.263 | 1 | 0.0020 | 0.0020 | 0.0023 | 0.0028 | 0.0037 | 0.0047 | 90% |
| Si–Se | 2.268 | 1 | 0.0020 | 0.0021 | 0.0025 | 0.0031 | 0.0041 | 0.0052 | 87% |
| Si–Se | 2.272 | 1 | 0.0020 | 0.0021 | 0.0024 | 0.0029 | 0.0039 | 0.0049 | 89% |
| Si–Se | 2.275 | 1 | 0.0021 | 0.0021 | 0.0025 | 0.0030 | 0.0040 | 0.0051 | 90% |
| Si–Se | 2.278 | 1 | 0.0020 | 0.0021 | 0.0024 | 0.0030 | 0.0040 | 0.0050 | 89% |
| Si–Se | 2.278 | 1 | 0.0020 | 0.0021 | 0.0024 | 0.0030 | 0.0039 | 0.0050 | 87% |
| Si–Se | 2.279 | 1 | 0.0020 | 0.0021 | 0.0024 | 0.0030 | 0.0039 | 0.0050 | 87% |
| Si–Se | 2.279 | 1 | 0.0021 | 0.0021 | 0.0025 | 0.0030 | 0.0040 | 0.0051 | 89% |
| Si–Se | 2.282 | 1 | 0.0021 | 0.0021 | 0.0025 | 0.0030 | 0.0040 | 0.0051 | 89% |
| Si–Se | 2.284 | 1 | 0.0021 | 0.0021 | 0.0025 | 0.0030 | 0.0041 | 0.0052 | 88% |
| Si–Se | 2.286 | 1 | 0.0020 | 0.0021 | 0.0025 | 0.0030 | 0.0040 | 0.0051 | 88% |
| Si–Se | 2.287 | 1 | 0.0021 | 0.0021 | 0.0025 | 0.0031 | 0.0041 | 0.0052 | 90% |
| Si–Se | 2.288 | 1 | 0.0021 | 0.0021 | 0.0025 | 0.0030 | 0.0041 | 0.0052 | 88% |
| Si–Se | 2.291 | 1 | 0.0021 | 0.0022 | 0.0025 | 0.0031 | 0.0041 | 0.0053 | 89% |
| Si–Se | 2.302 | 1 | 0.0021 | 0.0022 | 0.0025 | 0.0031 | 0.0042 | 0.0054 | 88% |
| Si–Se | 2.313 | 1 | 0.0022 | 0.0023 | 0.0027 | 0.0033 | 0.0045 | 0.0058 | 88% |
| Si–Se | 2.315 | 1 | 0.0022 | 0.0023 | 0.0027 | 0.0033 | 0.0045 | 0.0058 | 88% |
| Si–Se | 2.317 | 1 | 0.0022 | 0.0023 | 0.0027 | 0.0034 | 0.0047 | 0.0060 | 87% |
| Si–Se | 2.328 | 1 | 0.0022 | 0.0023 | 0.0027 | 0.0034 | 0.0047 | 0.0060 | 84% |
| Sn–Se | 2.503 | 1 | 0.0014 | 0.0016 | 0.0021 | 0.0028 | 0.0040 | 0.0053 | 91% |
| Sn–Se | 2.520 | 1 | 0.0015 | 0.0016 | 0.0023 | 0.0031 | 0.0044 | 0.0057 | 90% |
| Sn–Se | 2.542 | 1 | 0.0016 | 0.0017 | 0.0024 | 0.0032 | 0.0046 | 0.0060 | 87% |
| Sn–Se | 2.543 | 1 | 0.0015 | 0.0017 | 0.0024 | 0.0032 | 0.0046 | 0.0060 | 87% |
| Sn–Se | 2.546 | 1 | 0.0016 | 0.0017 | 0.0024 | 0.0033 | 0.0047 | 0.0062 | 89% |
| Sn–Se | 2.551 | 1 | 0.0016 | 0.0018 | 0.0025 | 0.0034 | 0.0048 | 0.0063 | 89% |
| Sn–Se | 2.551 | 1 | 0.0016 | 0.0017 | 0.0024 | 0.0033 | 0.0048 | 0.0063 | 88% |
| Sn–Se | 2.557 | 1 | 0.0016 | 0.0018 | 0.0025 | 0.0034 | 0.0049 | 0.0065 | 89% |
| Hg–Se | 2.548 | 1 | 0.0017 | 0.0023 | 0.0037 | 0.0053 | 0.0078 | 0.0103 | 83% |
| Hg–Se | 2.548 | 1 | 0.0016 | 0.0023 | 0.0036 | 0.0052 | 0.0075 | 0.0100 | 90% |
| Hg–Se | 2.551 | 1 | 0.0016 | 0.0022 | 0.0035 | 0.0049 | 0.0072 | 0.0095 | 87% |
| Hg–Se | 2.577 | 1 | 0.0018 | 0.0024 | 0.0039 | 0.0056 | 0.0083 | 0.0109 | 80% |
| Hg–Se | 2.791 | 1 | 0.0032 | 0.0067 | 0.0123 | 0.0182 | 0.0270 | 0.0360 | 73% |
| Hg–Se | 2.792 | 1 | 0.0031 | 0.0063 | 0.0115 | 0.0170 | 0.0253 | 0.0336 | 68% |
| Hg–Se | 2.850 | 1 | 0.0039 | 0.0104 | 0.0199 | 0.0295 | 0.0441 | 0.0587 | 50% |
| Hg–Se | 2.969 | 1 | 0.0060 | 0.0201 | 0.0391 | 0.0584 | 0.0873 | 0.1164 | 35% |

Where a shell is narrow, a measurement sees its thermal σ² and the static variance of its lengths added together. By kind, and split at any gap of over 0.2 Å, these are:

| Pair | Contacts in the primitive cell | Mean length (Å) | Static variance (Å²) | Thermal σ² at 20 K (Å²) | At 300 K | Range of lengths (Å) | Range of σ² at 300 K |
| --- | --- | --- | --- | --- | --- | --- | --- |
| Si–Se | 24 | 2.279 | 0.0007 | 0.0021 | 0.0030 | 2.210 to 2.328 | 0.0026 to 0.0034 |
| Sn–Se | 8 | 2.539 | 0.0003 | 0.0015 | 0.0032 | 2.503 to 2.557 | 0.0028 to 0.0034 |
| Hg–Se from 2.55 Å | 4 | 2.556 | 0.0001 | 0.0017 | 0.0053 | 2.548 to 2.577 | 0.0049 to 0.0056 |
| Hg–Se from 2.79 Å | 4 | 2.850 | 0.0053 | 0.0041 | 0.0307 | 2.791 to 2.969 | 0.0170 to 0.0584 |

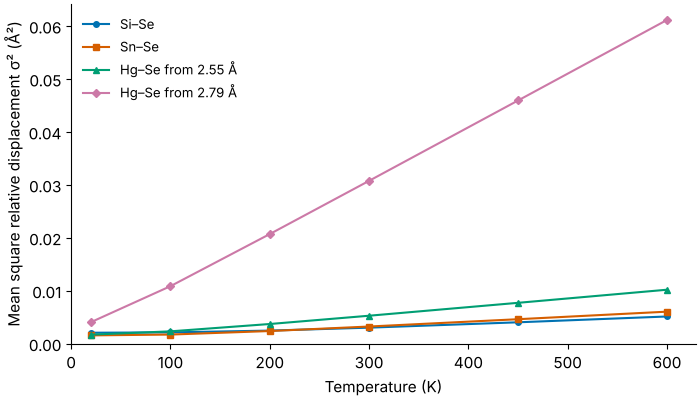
The mean σ² of each kind of near contact in S52. A stiff bond has a small value that rises slowly.

#### Pair distribution

Every pair within 13.5 Å adds a Gaussian of variance σ² at its distance. With ρᵢⱼ(r) the pairs of two elements per Å and per atom, each counted from both of its atoms, ρ the atoms per Å³ and w an element's weight, G(r) = Σ wᵢ·wⱼ·ρᵢⱼ(r)/(⟨w⟩²·r) − 4πr·ρ. Here ρ = 1/26.575. For X-rays w is taken as the atomic number, and for neutrons it is the natural element's scattering length in pymatgen's table. At 300 K, in 1/Å²:

| r (Å) | X-rays | neutrons |
| --- | --- | --- |
| 1.20 | −0.57 | −0.57 |
| 1.30 | −0.61 | −0.61 |
| 1.40 | −0.66 | −0.66 |
| 1.50 | −0.71 | −0.71 |
| 1.60 | −0.76 | −0.76 |
| 1.70 | −0.80 | −0.80 |
| 1.80 | −0.85 | −0.85 |
| 1.90 | −0.90 | −0.90 |
| 2.00 | −0.95 | −0.95 |
| 2.10 | −0.96 | −0.95 |
| 2.20 | −0.14 | 0.30 |
| 2.30 | 0.80 | 1.72 |
| 2.40 | −0.55 | −0.51 |
| 2.50 | 1.79 | 0.89 |
| 2.60 | 1.42 | 0.67 |
| 2.70 | −0.58 | −0.73 |
| 2.80 | −0.75 | −0.86 |
| 2.90 | −0.88 | −0.95 |
| 3.00 | −1.09 | −1.11 |
| 3.10 | −1.24 | −1.25 |
| 3.20 | −1.23 | −1.24 |
| 3.30 | −1.07 | −1.04 |
| 3.40 | −0.64 | −0.55 |
| 3.50 | 0.09 | 0.29 |
| 3.60 | 0.84 | 1.11 |
| 3.70 | 1.58 | 1.87 |
| 3.80 | 2.16 | 2.43 |
| 3.90 | 2.12 | 2.32 |
| 4.00 | 1.43 | 1.50 |
| 4.10 | 0.93 | 0.93 |
| 4.20 | 0.70 | 0.65 |
| 4.30 | 0.63 | 0.54 |
| 4.40 | 0.66 | 0.60 |
| 4.50 | 0.53 | 0.53 |
| 4.60 | 0.10 | 0.16 |
| 4.70 | −0.41 | −0.34 |
| 4.80 | −0.82 | −0.77 |
| 4.90 | −1.09 | −1.06 |
| 5.00 | −1.21 | −1.19 |
| 5.10 | −1.24 | −1.21 |
| 5.20 | −1.20 | −1.18 |
| 5.30 | −1.09 | −1.08 |
| 5.40 | −0.91 | −0.90 |
| 5.50 | −0.65 | −0.65 |
| 5.60 | −0.34 | −0.38 |
| 5.70 | 0.01 | −0.14 |
| 5.80 | 0.28 | 0.03 |
| 5.90 | 0.27 | 0.01 |
| 6.00 | −0.07 | −0.25 |
| 6.10 | −0.42 | −0.54 |
| 6.20 | −0.55 | −0.64 |
| 6.30 | −0.40 | −0.43 |
| 6.40 | 0.14 | 0.16 |
| 6.50 | 1.12 | 1.17 |
| 6.60 | 2.13 | 2.18 |
| 6.70 | 2.41 | 2.44 |
| 6.80 | 1.78 | 1.81 |
| 6.90 | 0.95 | 0.99 |
| 7.00 | 0.41 | 0.47 |
| 7.10 | 0.10 | 0.18 |
| 7.20 | −0.20 | −0.13 |
| 7.30 | −0.53 | −0.50 |
| 7.40 | −0.76 | −0.75 |
| 7.50 | −0.72 | −0.71 |
| 7.60 | −0.42 | −0.41 |
| 7.70 | −0.07 | −0.05 |
| 7.80 | 0.18 | 0.19 |
| 7.90 | 0.28 | 0.27 |
| 8.00 | 0.20 | 0.18 |

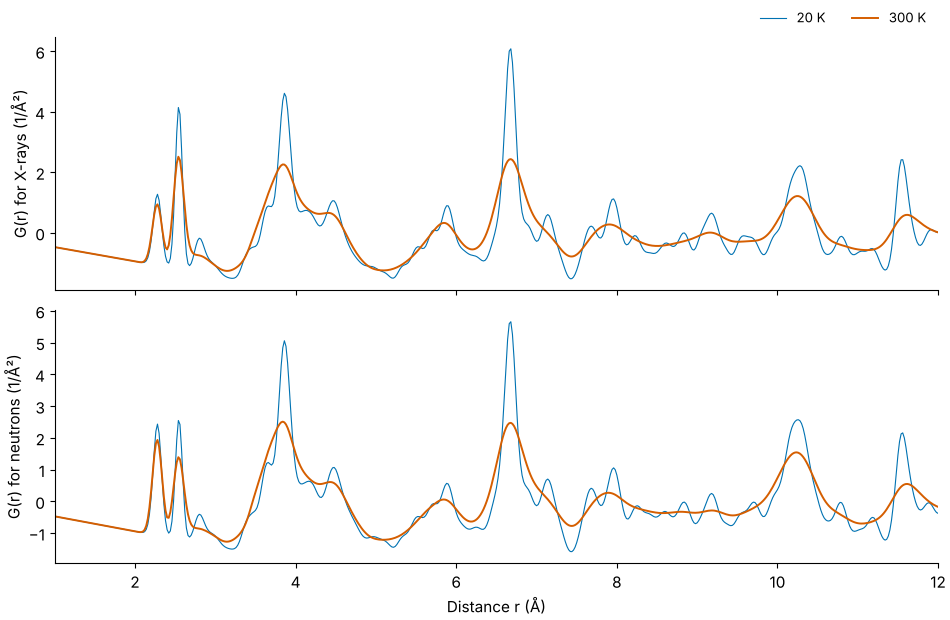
The reduced pair distribution function of S52 at 20 and 300 K, weighted for X-rays and for neutrons. The peaks' widths come from harmonic vibration alone, with no instrument's blur.

#### Kinetic energies and isotopes

An atom's kinetic energy K is half of its share of every mode's energy, and its mean force constant is its mass times its mean square angular frequency. K exceeds the classical 3kT/2 by an amount that, when hot, goes as the force constant over the mass, so among one element's sites the stiffest draws the heavy isotopes most. Modes too soft to count elsewhere are given their classical energy here. For a nominal isotope one unit heavier than the element's mean mass m, whether or not it has one, ln β = (K/kT − 3/2)/(m + 1), to first order in the mass. For the first site below at 300 K that is (49.636/25.852 − 1.5)/(28.09 + 1) = 14.44×10⁻³. Between two phases at equilibrium the difference of their 1000 ln β is the vibrational part of the fractionation, per thousand. In the heaviest elements the nucleus's size matters more.

| Element | Atoms | Nearest neighbour (Å) | K at 20 K (meV) | K at 300 K | K at 600 K | Force constant (N/m) | 1000 ln β at 300 K | At 600 K |
| --- | --- | --- | --- | --- | --- | --- | --- | --- |
| Si | 1 | 2.216 | 34.668 | 49.636 | 83.270 | 259 | 14.44 | 3.80 |
| Si | 1 | 2.259 | 35.026 | 49.849 | 83.384 | 264 | 14.72 | 3.88 |
| Si | 1 | 2.210 | 35.069 | 49.888 | 83.411 | 266 | 14.78 | 3.89 |
| Si | 1 | 2.262 | 34.768 | 49.640 | 83.263 | 259 | 14.45 | 3.80 |
| Si | 1 | 2.263 | 34.819 | 49.715 | 83.309 | 261 | 14.55 | 3.83 |
| Si | 1 | 2.275 | 34.596 | 49.532 | 83.203 | 256 | 14.30 | 3.76 |
| Se | 1 | 2.216 | 13.354 | 40.932 | 78.662 | 140 | 1.04 | 0.27 |
| Se | 1 | 2.268 | 14.267 | 40.920 | 78.649 | 138 | 1.04 | 0.26 |
| Se | 1 | 2.302 | 14.696 | 41.184 | 78.789 | 156 | 1.16 | 0.30 |
| Se | 1 | 2.259 | 13.387 | 41.083 | 78.744 | 150 | 1.11 | 0.29 |
| Se | 1 | 2.278 | 13.186 | 40.877 | 78.629 | 135 | 1.02 | 0.26 |
| Se | 1 | 2.262 | 13.611 | 41.110 | 78.757 | 152 | 1.13 | 0.29 |
| Se | 1 | 2.286 | 14.533 | 41.201 | 78.801 | 157 | 1.17 | 0.30 |
| Se | 1 | 2.210 | 13.280 | 40.934 | 78.665 | 140 | 1.04 | 0.27 |
| Se | 1 | 2.263 | 14.477 | 41.035 | 78.709 | 146 | 1.09 | 0.28 |
| Se | 1 | 2.279 | 13.123 | 40.808 | 78.594 | 131 | 0.98 | 0.25 |
| Se | 1 | 2.287 | 13.063 | 40.789 | 78.583 | 130 | 0.97 | 0.25 |
| Se | 1 | 2.284 | 13.043 | 40.789 | 78.583 | 130 | 0.97 | 0.25 |
| Se | 1 | 2.272 | 13.356 | 40.967 | 78.677 | 141 | 1.06 | 0.27 |
| Se | 1 | 2.275 | 13.402 | 41.019 | 78.708 | 146 | 1.08 | 0.28 |
| Se | 1 | 2.263 | 13.323 | 41.068 | 78.736 | 149 | 1.11 | 0.29 |
| Se | 1 | 2.279 | 12.985 | 40.800 | 78.590 | 130 | 0.98 | 0.25 |
| Se | 1 | 2.278 | 12.972 | 40.780 | 78.580 | 129 | 0.97 | 0.25 |
| Se | 1 | 2.282 | 13.026 | 40.808 | 78.593 | 131 | 0.98 | 0.25 |
| Sn | 1 | 2.503 | 13.649 | 40.915 | 78.642 | 206 | 0.69 | 0.18 |
| Sn | 1 | 2.520 | 13.582 | 40.882 | 78.625 | 202 | 0.68 | 0.17 |
| Hg | 1 | 2.548 | 6.282 | 39.306 | 77.823 | 85 | 0.10 | 0.03 |
| Hg | 1 | 2.551 | 6.194 | 39.276 | 77.807 | 80 | 0.10 | 0.02 |

### Limits

As a test, six supercells were drawn from the harmonic phonons' own distribution of displacements, with zero-point motion. This is the rms force that the harmonic constants miss in them, as a share of the whole, at the first of 100, 300 and 600 K where it passes 40%. The test's supercell is smaller than the phonons', and has harmonic constants of its own. A large share need not shift an element's mean frequency much.

| T (K) | All atoms of S52 | Si | Se | Sn | Hg |
| --- | --- | --- | --- | --- | --- |
| 300 | 24% | 21% | 24% | 21% | 51% |

The motion is harmonic, so the peaks are symmetric. These values have no error bar of their own. With the force constants interpolated between the supercell's own wave vectors, S52 has imaginary modes down to 0.33i THz, which are left out of any sum that meets them. At q = (1/3, −1/6, 0) in the conventional cell's reciprocal axes, interpolation gives 0.33i THz, and a supercell that holds that wave vector gives 0.62 THz. So that mode is an artefact of the interpolation. False softness tends to overstate the atoms' thermal motion, and makes other values that hang on the lowest modes less sure. For Hg in S52 51% of the rms force isn't harmonic at 300 K, so that element's motion is rough from there. No separate long-range electric term is added to the phonons, so the splitting of longitudinal from transverse optical modes is missing at Γ and rough near it. Neutrons are strongly absorbed by natural Hg, and that absorption is left out.

## Optical properties of Si3SnHgSe9 in polymorph S52

It is one ordered structure, in space group P1.

#### Set-up

The cell has 28 atoms, and these vectors in Å, which fix the axes x, y and z and all fractional coordinates: a₁ = (6.7245, 0.0005, -0.0146); a₂ = (3.3460, 5.8622, 0.0047); a₃ = (0.9878, 0.7092, 19.4969). The ground state is that of r²SCAN+rVV10 in VASP, at 600 eV on a 3×3×1 mesh, with 200 valence electrons.

```
       N       E                     dE             d eps       ncg     rms          rms(c)
DAV:   1    -0.465037746192E+03   -0.46504E+03   -0.50798E+00  2200   0.123E+01    0.418E+00
DAV:   2    -0.464948142244E+03    0.89604E-01   -0.44512E-01  2456   0.507E+00    0.299E+00
DAV:   3    -0.464949337897E+03   -0.11957E-02   -0.17655E-01  2400   0.177E+00    0.952E-01
DAV:   4    -0.464948477210E+03    0.86069E-03   -0.22717E-02  2400   0.938E-01    0.345E-01
DAV:   5    -0.464948620086E+03   -0.14288E-03   -0.31205E-03  2272   0.233E-01    0.124E-01
DAV:   6    -0.464948453744E+03    0.16634E-03   -0.51670E-04  2464   0.171E-01    0.474E-02
DAV:   7    -0.464948415264E+03    0.38480E-04   -0.92475E-05  1704   0.401E-02    0.229E-02
DAV:   8    -0.464948390586E+03    0.24678E-04   -0.90376E-06  1104   0.358E-02    0.726E-03
DAV:   9    -0.464948392941E+03   -0.23556E-05   -0.39533E-06   952   0.444E-02
   1 F= -.46494839E+03 E0= -.46494839E+03  d E =-.108292E-12
```

Its density was then held while many empty bands were found on other meshes. ε₂ is the sum of the squared dipoles of all the vertical transitions at each energy, broadened by Gaussians of 0.1 eV, since tetrahedra need too much memory in so large a cell. This treats electrons and holes as independent, so it has no excitons, no local fields and no transitions that need a phonon. These are the optical run's main settings.

```
ENCUT = 600
NBANDS = 320
ISMEAR = 0
SIGMA = 0.1
METAGGA = R2SCAN
LUSE_VDW = True
BPARAM = 11.95
CPARAM = 0.0093
ICHARG = 11
LOPTICS = True
OMEGAMAX = 120
NEDOS = 12001
CSHIFT = 1e-06
```

#### Convergence

Both meshes are moved off Γ by half a step, along each axis that has more than one point. A point that lies right on a light band's edge gives that edge too much weight, and here the edge is at Γ.

On the 5×5×1 mesh VASP's real part begins with the static tensor:

```
  frequency dependent      REAL DIELECTRIC FUNCTION (independent particle, no local field effects) density-density
     E(ev)        X           Y           Z
    0.000000    7.547324    7.302050    7.057896
```

On the 7×7×2 mesh VASP's real part begins with the static tensor:

```
  frequency dependent      REAL DIELECTRIC FUNCTION (independent particle, no local field effects) density-density
     E(ev)        X           Y           Z
    0.000000    7.558557    7.301024    7.001786
```

| Mesh | Distinct points | Bands | Complete to (eV) | Least direct gap (eV) | ε₁(0) along x | Along y | Along z | Mean |
| --- | --- | --- | --- | --- | --- | --- | --- | --- |
| 5×5×1 | 13 | 320 | 22.69 | 1.805 | 7.546 | 7.300 | 7.056 | 7.301 |
| 7×7×2 | 49 | 320 | 22.57 | 1.753 | 7.557 | 7.299 | 7.000 | 7.285 |

A run is complete up to its top band's lowest level, measured from the valence top. VASP rounds the number of bands up to suit its processors, so two meshes can have unlike numbers. The finer mesh is the one used from here on. As a check, the static limit was also summed directly from the dipoles at the mesh's points, as ε = 1 + (8π e²/V) Σ w r²/ΔE, where r² is the squared dipole as a mean over x, y and z, with e² = 14.400 eV Å, V = 768.57 Å³ and w each point's weight with its spins. That gives 7.285, against 7.287 from VASP. Up to 20 eV, where both runs are complete, this sum is 7.257 on the coarser mesh and 7.241 on the finer. The table shows how this sum and the oscillator strengths build up with the transitions' energy.

| Up to (eV) | ε₁(0) so far | Electrons' worth of strength |
| --- | --- | --- |
| 2 | 1.023 | 0.05 |
| 3 | 1.891 | 3.36 |
| 4 | 2.919 | 10.46 |
| 5 | 3.922 | 21.75 |
| 6 | 4.820 | 36.89 |
| 7 | 5.633 | 55.92 |
| 8 | 6.198 | 73.50 |
| 9 | 6.546 | 87.42 |
| 10 | 6.784 | 99.30 |
| 12 | 7.030 | 115.50 |
| 14 | 7.130 | 124.79 |
| 16 | 7.184 | 131.51 |
| 18 | 7.219 | 137.00 |
| 20 | 7.241 | 141.55 |
| 22 | 7.257 | 145.29 |
| 24 | 7.267 | 148.30 |
| 26 | 7.273 | 150.48 |
| 28 | 7.278 | 152.30 |
| 30 | 7.280 | 153.29 |
| all | 7.285 | 158.65 |

A complete set of bands would give about the cell's 200 electrons, so 41 are missing, all in transitions above 22.57 eV. One electron's strength at the energy ΔE adds (4π e² ħ²/mV)/ΔE² = 1.79 eV²/ΔE² to the static permittivity. So the permittivity here is too low, by at most 41 × 1.79/22.57² = 0.15, and by less as far as those transitions lie higher.

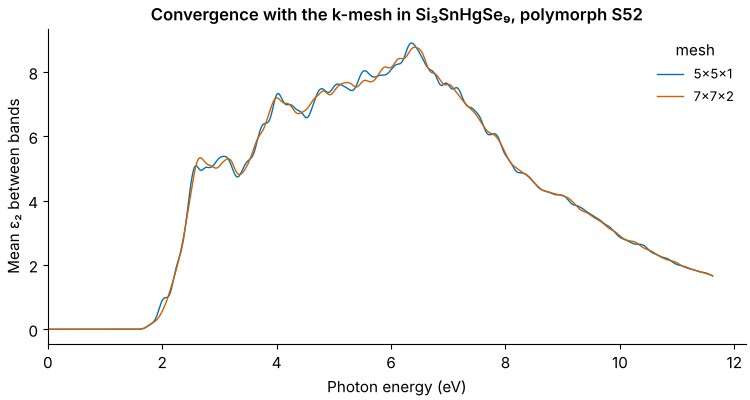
The mean ε₂ of transitions between bands on each k-mesh, as calculated, with no shift and no further smoothing.

#### The gap

The band edges were sought on the finer mesh and in a further run at the held density, at Γ and at the band edges' own points. These are VASP's levels in eV round the gap, where the edges and the least direct gap lie.

```
 k-point     2 :       0.0000    0.0000    0.0000
  band No.  band energies     occupation
     99       2.0994      2.00000
    100       2.1174      2.00000
    101       3.7538      0.00000
    102       4.0771      0.00000
```

So r²SCAN+rVV10 has the valence top at Γ and the conduction bottom at Γ, and its gap is 3.7538 − 2.1174 = 1.636 eV. The least direct gap is 1.636 eV, at Γ.

A semilocal functional tends to make gaps too narrow, so the levels were calculated again in the hybrid HSE06. A gap needs fewer k-points than a spectrum does. It was run at 500 eV on a 3×3×1 mesh, with the band edges' own points added at no weight where the mesh lacks them. r²SCAN was run first with the same settings and no rVV10, to give the starting orbitals and a gap to compare with.

```
 k-point     1 :       0.0000    0.0000    0.0000
  band No.  band energies     occupation
     99       2.1100      2.00000
    100       2.1278      2.00000
    101       3.7836      0.00000
    102       4.0970      0.00000
```

Its gap is 3.7836 − 2.1278 = 1.656 eV, and its least direct gap among these few points 1.656 eV. The hybrid then took these settings and cycles.

```
ENCUT = 500
NBANDS = 128
GGA = PE
LHFCALC = True
HFSCREEN = 0.20787
PRECFOCK = Fast
```

```
       N       E                     dE             d eps       ncg     rms          rms(c)
DAV:   1    -0.138823372697E+03   -0.13882E+03   -0.37481E+00  1744   0.927E+00    0.141E+00
DAV:   2    -0.138874549209E+03   -0.51177E-01   -0.37597E-01  2240   0.232E+00    0.180E+00
DAV:   3    -0.138868981295E+03    0.55679E-02   -0.14752E-02  2048   0.519E-01    0.144E+00
DAV:   4    -0.138866779522E+03    0.22018E-02   -0.70407E-03  1920   0.260E-01    0.111E+00
DAV:   5    -0.138866578113E+03    0.20141E-03   -0.23064E-03  1568   0.175E-01    0.846E-01
DAV:   6    -0.138866542593E+03    0.35520E-04   -0.39972E-04   880   0.155E-01    0.636E-01
DAV:   7    -0.138866518478E+03    0.24115E-04   -0.28888E-04   880   0.230E-01
   1 F= -.13886652E+03 E0= -.13886652E+03  d E =-.170193E-74
```

These are its levels at every point that was run.

```
 k-point     1 :       0.0000    0.0000    0.0000
  band No.  band energies     occupation
     99       1.7998      2.00000
    100       1.8216      2.00000
    101       3.9771      0.00000
    102       4.3360      0.00000
 k-point     2 :       0.3333    0.0000    0.0000
  band No.  band energies     occupation
     99       1.6287      2.00000
    100       1.6675      2.00000
    101       4.4582      0.00000
    102       4.5400      0.00000
 k-point     3 :       0.0000    0.3333    0.0000
  band No.  band energies     occupation
     99       1.4522      2.00000
    100       1.6891      2.00000
    101       4.4382      0.00000
    102       4.5857      0.00000
 k-point     4 :       0.3333    0.3333    0.0000
  band No.  band energies     occupation
     99       1.4516      2.00000
    100       1.5577      2.00000
    101       4.4212      0.00000
    102       4.5767      0.00000
 k-point     5 :      -0.3333    0.3333    0.0000
  band No.  band energies     occupation
     99       1.5638      2.00000
    100       1.6330      2.00000
    101       4.1320      0.00000
    102       4.2446      0.00000
```

The valence top lies at Γ and the conduction bottom at Γ, so the gap is 3.9771 − 1.8216 = 2.155 eV. Among these points the least direct gap is 2.155 eV, at Γ. At the same settings the hybrid thus changes the gap by +0.500 eV. Those settings, with no rVV10, a lower cutoff and fewer points, take the gap from r²SCAN+rVV10's 1.636 to 1.656 eV, which no error bar here covers. Against the gap of the spectrum's own bands, HSE06's lies 2.1555 − 1.6364 = 0.5191 eV higher. Moving all their empty levels up by that puts their least direct gap at 1.636 + 0.519 = 2.16 eV.

For an error bar both were run again on a 2×2×1 mesh. First r²SCAN, then HSE06:

```
 k-point     1 :       0.0000    0.0000    0.0000
  band No.  band energies     occupation
     99       2.1186      2.00000
    100       2.1378      2.00000
    101       3.7882      0.00000
    102       4.1012      0.00000
```

```
 k-point     1 :       0.0000    0.0000    0.0000
  band No.  band energies     occupation
     99       1.8016      2.00000
    100       1.8246      2.00000
    101       3.9911      0.00000
    102       4.3493      0.00000
```

Here the gaps are 3.7882 − 2.1378 = 1.650 eV and 3.9911 − 1.8246 = 2.167 eV, so the hybrid's change is +0.516 eV. HSE06's gaps on the two meshes differ by |2.1555 − 2.1665| = 0.0110 eV.

Heavy atoms' orbitals make up part of the band edges, so r²SCAN was also run with spinors and spin–orbit coupling, self-consistently on a 2×2×1 mesh with the band edges' own points added. These are the edges without the coupling, and then with it, where each level holds one electron.

```
 k-point     1 :       0.0000    0.0000    0.0000
  band No.  band energies     occupation
     99       2.1187      2.00000
    100       2.1379      2.00000
    101       3.7882      0.00000
    102       4.1012      0.00000
```

```
 k-point     1 :       0.0000    0.0000    0.0000
  band No.  band energies     occupation
    197       2.1297      1.00000
    198       2.1297      1.00000
    199       2.1614      1.00000
    200       2.1614      1.00000
    201       3.7910      0.00000
    202       3.7910      0.00000
    203       4.1041      0.00000
    204       4.1041      0.00000
```

The gap goes from 3.7882 − 2.1379 = 1.650 eV to 3.7910 − 2.1614 = 1.630 eV, a change of -0.021 eV. Added to HSE06's gap, that gives 2.13 eV. The spectrum below leaves the coupling out.

#### Which transitions are allowed

A transition's oscillator strength along an axis is f = ΔE |r|² / (ħ²/2m), with r the dipole between its two states, read from VASP's file WAVEDER. It is added up over degenerate levels, for one spin. ħ²/2m is 3.810 eV Å². Here and below, physical constants are CODATA's. V1 is the highest filled band and C1 the lowest empty one. Here a transition counts as allowed if f reaches 0.05 along some axis, as forbidden if it stays under 0.001, and as weak in between. These are the lowest at the points of the further run, among those from at most the 11 highest filled bands to at most the 7 lowest empty ones, with r²SCAN+rVV10's own energies.

At (0.071, 0.071, 0.25):

| ΔE (eV) | From | To | r² along x, y, z (Å²) | f along x | f along y | f along z | Kind |
| --- | --- | --- | --- | --- | --- | --- | --- |
| 1.753 | V1 (Se p 89%) | C1 (Se p 55%, Sn s 18% and Se s 15%) | 0.0506, 0.0860, 0.2631 | 0.0233 | 0.0396 | 0.1210 | allowed |
| 1.844 | V2 (Se p 90%) | C1 (Se p 55%, Sn s 18% and Se s 15%) | 0.2033, 0.2749, 0.4633 | 0.0984 | 0.1330 | 0.2242 | allowed |
| 1.984 | V3 (Se p 86%) | C1 (Se p 55%, Sn s 18% and Se s 15%) | 0.3948, 0.3359, 0.5984 | 0.2056 | 0.1749 | 0.3117 | allowed |
| 1.989 | V1 (Se p 89%) | C2 (Se p 57%, Sn s 18% and Se s 11%) | 0.2347, 0.5280, 0.0535 | 0.1225 | 0.2757 | 0.0279 | allowed |
| 2.080 | V2 (Se p 90%) | C2 (Se p 57%, Sn s 18% and Se s 11%) | 0.0799, 0.0066, 0.0780 | 0.0436 | 0.0036 | 0.0426 | weak |
| 2.182 | V4 (Se p 96%) | C1 (Se p 55%, Sn s 18% and Se s 15%) | 0.4662, 0.2800, 0.0180 | 0.2670 | 0.1604 | 0.0103 | allowed |
| 2.192 | V5 (Se p 93%) | C1 (Se p 55%, Sn s 18% and Se s 15%) | 0.0561, 0.6557, 0.0334 | 0.0323 | 0.3773 | 0.0192 | allowed |
| 2.221 | V3 (Se p 86%) | C2 (Se p 57%, Sn s 18% and Se s 11%) | 0.1691, 0.2414, 0.2253 | 0.0985 | 0.1407 | 0.1313 | allowed |
| 2.237 | V6 (Se p 95%) | C1 (Se p 55%, Sn s 18% and Se s 15%) | 0.0111, 0.3713, 0.0059 | 0.0065 | 0.2180 | 0.0034 | allowed |
| 2.319 | V7 (Se p 93%) | C1 (Se p 55%, Sn s 18% and Se s 15%) | 0.6159, 0.2402, 0.1045 | 0.3749 | 0.1462 | 0.0636 | allowed |
| 2.329 | V1 (Se p 89%) | C3 (Se p 50%, Hg s 16% and Se s 13%) | 0.1981, 0.7012, 0.0491 | 0.1211 | 0.4287 | 0.0301 | allowed |
| 2.396 | V8 (Se p 93%) | C1 (Se p 55%, Sn s 18% and Se s 15%) | 0.3718, 0.5291, 0.0167 | 0.2338 | 0.3328 | 0.0105 | allowed |

At Γ:

| ΔE (eV) | From | To | r² along x, y, z (Å²) | f along x | f along y | f along z | Kind |
| --- | --- | --- | --- | --- | --- | --- | --- |
| 1.636 | V1 (Se p 90%) | C1 (Se p 51%, Se s 19% and Sn s 17%) | 0.1420, 0.4822, 0.7155 | 0.0610 | 0.2071 | 0.3073 | allowed |
| 1.654 | V2 (Se p 90%) | C1 (Se p 51%, Se s 19% and Sn s 17%) | 0.4946, 0.2835, 0.1385 | 0.2148 | 0.1231 | 0.0602 | allowed |
| 1.853 | V3 (Se p 86%) | C1 (Se p 51%, Se s 19% and Sn s 17%) | 0.4771, 0.8798, 1.0859 | 0.2321 | 0.4280 | 0.5282 | allowed |
| 1.960 | V1 (Se p 90%) | C2 (Se p 56%, Sn s 20% and Se s 10%) | 0.3123, 0.4583, 0.0013 | 0.1606 | 0.2357 | 0.0007 | allowed |
| 1.978 | V2 (Se p 90%) | C2 (Se p 56%, Sn s 20% and Se s 10%) | 0.0220, 0.0634, 0.0277 | 0.0114 | 0.0329 | 0.0144 | weak |
| 2.032 | V4 (Se p 94%) | C1 (Se p 51%, Se s 19% and Sn s 17%) | 0.0605, 1.2726, 0.0154 | 0.0323 | 0.6785 | 0.0082 | allowed |
| 2.042 | V5 (Se p 96%) | C1 (Se p 51%, Se s 19% and Sn s 17%) | 0.7250, 0.3732, 0.0263 | 0.3886 | 0.2001 | 0.0141 | allowed |
| 2.116 | V6 (Se p 96%) | C1 (Se p 51%, Se s 19% and Sn s 17%) | 0.0890, 0.4753, 0.0255 | 0.0494 | 0.2640 | 0.0142 | allowed |
| 2.177 | V3 (Se p 86%) | C2 (Se p 56%, Sn s 20% and Se s 10%) | 0.0195, 0.1075, 0.2530 | 0.0112 | 0.0614 | 0.1445 | allowed |
| 2.192 | V7+8 (Se p 93%) | C1 (Se p 51%, Se s 19% and Sn s 17%) | 3.1436, 0.2633, 0.4937 | 1.8088 | 0.1515 | 0.2841 | allowed |
| 2.267 | V9 (Se p 93%) | C1 (Se p 51%, Se s 19% and Sn s 17%) | 0.6817, 0.6166, 0.0188 | 0.4056 | 0.3668 | 0.0112 | allowed |
| 2.289 | V1 (Se p 90%) | C3 (Se p 50%, Hg s 16% and Se s 15%) | 0.1787, 0.6591, 0.0006 | 0.1073 | 0.3960 | 0.0003 | allowed |

The lowest transition, at Γ, goes from Se p 90% to Se p 51%, Se s 19% and Sn s 17%. It is allowed, with f = 0.307 along z.

#### The spectrum

These are rows of VASP's imaginary part, every 0.1 eV and then every 0.5, on the 7×7×2 mesh, from just under the gap, before any shift.

```
  frequency dependent IMAGINARY DIELECTRIC FUNCTION (independent particle, no local field effects) density-density
     E(ev)      X         Y         Z
    1.400000    0.000000    0.000000    0.000000
    1.500000    0.000023    0.000065    0.000094
    1.600000    0.001634    0.004823    0.006027
    1.700000    0.021702    0.055705    0.064599
    1.800000    0.092957    0.151310    0.197013
    1.900000    0.209827    0.307281    0.333906
    2.000000    0.429625    0.682046    0.595274
    2.100000    0.790302    1.016843    1.215807
    2.200000    1.321782    1.548936    1.877859
    2.300000    2.164023    2.075721    2.471485
    2.400000    3.296317    2.943204    3.166494
    2.500000    4.359464    4.301044    4.050812
    2.600000    5.830397    5.421819    4.280255
    2.700000    6.443344    5.351934    4.037327
    2.800000    6.469620    5.040932    3.868559
    2.900000    6.388999    5.018131    3.724385
    3.000000    6.105100    5.169951    3.963484
    3.100000    6.237716    5.183599    4.349986
    3.200000    6.032942    5.245219    4.497267
    3.300000    5.627034    4.729647    4.251965
    3.400000    5.766680    4.543627    4.266935
    3.500000    5.767718    4.849513    4.812394
    3.600000    6.162856    5.502780    5.219748
    3.700000    6.616875    6.089342    5.390585
    3.800000    7.142850    6.346049    5.590593
    3.900000    8.054688    7.019202    5.603481
    4.000000    8.456237    7.634468    5.536649
    4.100000    8.019380    7.690457    5.472054
    4.200000    7.631806    7.645600    5.769642
    4.300000    7.219081    7.160858    6.075912
    4.400000    7.056005    6.879251    6.219655
    4.500000    6.999394    6.933392    6.445532
    4.600000    7.158817    7.416510    6.530790
    4.700000    7.233308    7.841348    6.594171
    4.800000    7.270636    8.006087    6.921829
    4.900000    7.329223    7.783048    6.893830
    5.000000    7.593079    7.693605    6.935548
    5.100000    8.005934    7.688382    7.079971
    5.200000    8.010429    7.658073    7.356056
    5.300000    7.958182    7.719851    7.217000
    5.400000    7.978246    7.733040    6.906998
    5.500000    8.186591    8.091091    6.843343
    5.600000    8.158066    8.134063    6.875737
    5.700000    8.161197    7.809767    7.276350
    5.800000    8.483688    7.687145    7.801872
    5.900000    8.580343    7.789590    8.031431
    6.000000    8.241761    7.761642    8.377770
    6.100000    8.193580    7.883248    9.063031
    6.200000    8.192425    8.026004    9.029027
    6.300000    8.286336    8.290596    9.122150
    6.400000    8.124145    8.548101    9.678379
    6.500000    7.931914    8.394725    9.800791
    6.600000    7.725579    8.172003    9.109625
    6.700000    7.728763    8.031975    8.286478
    6.800000    7.747344    7.826326    8.084264
    6.900000    7.432064    7.471659    8.036913
    7.000000    7.363136    7.217059    8.259564
    7.100000    7.312778    7.042221    8.087312
    7.200000    7.039013    6.902857    7.767380
    7.300000    6.873029    6.471439    7.701198
    7.400000    6.778791    6.122778    7.656522
    7.500000    6.511472    6.099143    7.300025
    7.600000    6.192480    5.878095    7.036367
    7.700000    5.718485    5.734652    6.941097
    7.800000    5.521954    5.923501    6.686414
    7.900000    5.263891    5.875667    6.343680
    8.000000    4.966050    5.514576    5.938161
    8.100000    4.785091    5.217137    5.495116
    8.200000    4.704506    5.082502    5.235700
    8.300000    4.656631    4.898290    5.083060
    8.400000    4.595817    4.647127    4.989959
    8.500000    4.363817    4.434601    4.865478
    8.600000    4.247509    4.314027    4.590455
    8.700000    4.267301    4.214102    4.415716
    8.800000    4.261310    4.172238    4.297527
    8.900000    4.202204    4.262012    4.129038
    9.000000    4.196746    4.302509    3.955508
    9.100000    4.198437    4.214564    3.828385
    9.200000    4.041829    3.976130    3.738258
    9.300000    3.865291    3.706895    3.639991
    9.400000    3.713156    3.623664    3.604735
    9.500000    3.526973    3.552600    3.521714
    9.600000    3.436156    3.453833    3.350177
    9.700000    3.333471    3.360822    3.207597
    9.800000    3.117342    3.244976    3.102078
    9.900000    3.016200    3.078704    3.060318
   10.000000    2.923592    2.852772    2.944986
   10.100000    2.821203    2.735718    2.809130
   10.200000    2.732365    2.762867    2.725318
   10.300000    2.661108    2.761050    2.609043
   10.400000    2.626972    2.616774    2.404925
   10.500000    2.566642    2.494576    2.343581
   10.600000    2.444236    2.442330    2.234633
   10.700000    2.322312    2.347961    2.112280
   10.800000    2.218286    2.261594    2.057876
   10.900000    2.122190    2.196520    2.077476
   11.000000    2.052054    2.127065    2.009226
   11.100000    1.940381    2.041135    1.884743
   11.200000    1.868223    1.955691    1.843688
   11.300000    1.848895    1.866687    1.815607
   11.400000    1.763210    1.831885    1.765497
   11.500000    1.696576    1.795755    1.721007
   11.600000    1.667120    1.728014    1.642588
   12.000000    1.415388    1.518515    1.373687
   12.500000    1.159841    1.206476    1.177000
   13.000000    0.960052    0.996799    0.998621
   13.500000    0.807817    0.853637    0.858178
   14.000000    0.712282    0.714683    0.749581
   14.500000    0.650458    0.689629    0.668361
   15.000000    0.605098    0.651198    0.663033
   15.500000    0.571763    0.579453    0.581260
   16.000000    0.532570    0.552126    0.541857
   16.500000    0.477149    0.505581    0.510212
   17.000000    0.448365    0.450934    0.462459
   17.500000    0.419756    0.403559    0.427071
   18.000000    0.383602    0.380934    0.387993
   18.500000    0.362257    0.359877    0.364437
   19.000000    0.344091    0.333618    0.340501
   19.500000    0.309120    0.314613    0.324099
   20.000000    0.285740    0.288526    0.297156
   20.500000    0.266277    0.264284    0.278174
   21.000000    0.242901    0.247533    0.253441
   21.500000    0.229057    0.233494    0.236664
   22.000000    0.213506    0.217759    0.223360
   22.500000    0.198252    0.202352    0.210818
```

Every transition under 30 eV was moved up by the 0.519 eV that brings the gap to HSE06's, with its dipole kept, and ε₁ was found again. That takes the mean static permittivity from 7.29 to 6.67, with principal values from 6.36 to 7.03.

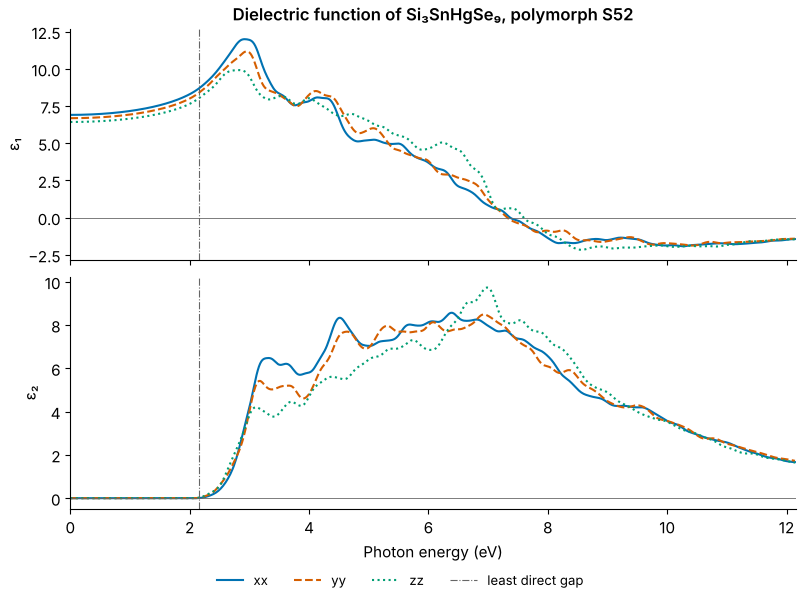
The real (top) and imaginary (bottom) diagonal parts of the dielectric tensor from independent transitions in r²SCAN+rVV10, moved up by 0.52 eV to HSE06's gap, smoothed by 0.05 eV.

The table gives the tensor that results, in the axes above, each value as a mean over 0.02 eV. The complex index is n + ik = √ε, the absorption coefficient is α = 4πk/λ, and the reflectance face on is |(√ε − 1)/(√ε + 1)|². In the table n, k and α are those of the mean of the tensor's diagonal, and R is the mean over its three principal polarisations.

| Energy (eV) | ε₁ xx | ε₁ yy | ε₁ zz | ε₁ xy | ε₁ xz | ε₁ yz | ε₂ xx | ε₂ yy | ε₂ zz | ε₂ xy | ε₂ xz | ε₂ yz | n | k | α (1/µm) | R (%) |
| --- | --- | --- | --- | --- | --- | --- | --- | --- | --- | --- | --- | --- | --- | --- | --- | --- |
| 0.0 | 6.90 | 6.68 | 6.43 | -0.13 | 0.19 | -0.08 | 0.00 | 0.00 | 0.00 | 0.00 | 0.00 | 0.00 | 2.583 | 0.000 | 0.00 | 19.5 |
| 0.5 | 6.97 | 6.74 | 6.48 | -0.13 | 0.19 | -0.09 | 0.00 | 0.00 | 0.00 | 0.00 | 0.00 | 0.00 | 2.594 | 0.000 | 0.00 | 19.7 |
| 1.0 | 7.17 | 6.93 | 6.65 | -0.14 | 0.20 | -0.09 | 0.00 | 0.00 | 0.00 | 0.00 | 0.00 | 0.00 | 2.630 | 0.000 | 0.00 | 20.1 |
| 1.2 | 7.29 | 7.05 | 6.76 | -0.14 | 0.20 | -0.09 | 0.00 | 0.00 | 0.00 | 0.00 | 0.00 | 0.00 | 2.652 | 0.000 | 0.00 | 20.5 |
| 1.3 | 7.37 | 7.12 | 6.83 | -0.15 | 0.20 | -0.09 | 0.00 | 0.00 | 0.00 | 0.00 | 0.00 | 0.00 | 2.666 | 0.000 | 0.00 | 20.6 |
| 1.4 | 7.46 | 7.20 | 6.90 | -0.15 | 0.21 | -0.10 | 0.00 | 0.00 | 0.00 | 0.00 | 0.00 | 0.00 | 2.681 | 0.000 | 0.00 | 20.8 |
| 1.5 | 7.55 | 7.29 | 6.99 | -0.15 | 0.21 | -0.10 | 0.00 | 0.00 | 0.00 | 0.00 | 0.00 | 0.00 | 2.698 | 0.000 | 0.00 | 21.1 |
| 1.6 | 7.66 | 7.40 | 7.08 | -0.16 | 0.21 | -0.10 | 0.00 | 0.00 | 0.00 | 0.00 | 0.00 | 0.00 | 2.717 | 0.000 | 0.00 | 21.3 |
| 1.7 | 7.79 | 7.51 | 7.19 | -0.16 | 0.22 | -0.11 | 0.00 | 0.00 | 0.00 | 0.00 | 0.00 | 0.00 | 2.738 | 0.000 | 0.00 | 21.6 |
| 1.8 | 7.93 | 7.65 | 7.32 | -0.17 | 0.22 | -0.11 | 0.00 | 0.00 | 0.00 | 0.00 | 0.00 | 0.00 | 2.763 | 0.000 | 0.00 | 21.9 |
| 1.9 | 8.10 | 7.81 | 7.47 | -0.17 | 0.22 | -0.12 | 0.00 | 0.00 | 0.00 | 0.00 | 0.00 | 0.00 | 2.791 | 0.000 | 0.00 | 22.3 |
| 2.0 | 8.29 | 7.99 | 7.64 | -0.18 | 0.23 | -0.13 | 0.00 | 0.00 | 0.00 | 0.00 | 0.00 | 0.00 | 2.824 | 0.000 | 0.00 | 22.7 |
| 2.1 | 8.52 | 8.23 | 7.86 | -0.18 | 0.22 | -0.15 | 0.00 | 0.00 | 0.00 | 0.00 | 0.00 | 0.00 | 2.864 | 0.000 | 0.00 | 23.3 |
| 2.2 | 8.82 | 8.53 | 8.16 | -0.17 | 0.21 | -0.18 | 0.01 | 0.04 | 0.04 | 0.02 | -0.01 | -0.03 | 2.916 | 0.005 | 0.12 | 23.9 |
| 2.3 | 9.17 | 8.86 | 8.47 | -0.20 | 0.21 | -0.16 | 0.08 | 0.14 | 0.18 | 0.08 | -0.07 | -0.11 | 2.972 | 0.022 | 0.52 | 24.6 |
| 2.4 | 9.57 | 9.26 | 8.78 | -0.30 | 0.26 | -0.05 | 0.18 | 0.27 | 0.31 | 0.07 | -0.12 | -0.09 | 3.034 | 0.042 | 1.02 | 25.4 |
| 2.5 | 10.06 | 9.68 | 9.25 | -0.32 | 0.37 | -0.13 | 0.37 | 0.60 | 0.52 | -0.01 | -0.13 | 0.01 | 3.110 | 0.080 | 2.02 | 26.4 |
| 2.6 | 10.60 | 10.03 | 9.73 | -0.30 | 0.41 | -0.14 | 0.71 | 0.93 | 1.08 | -0.02 | -0.07 | -0.15 | 3.184 | 0.142 | 3.75 | 27.3 |
| 2.7 | 11.17 | 10.43 | 9.88 | -0.23 | 0.51 | 0.01 | 1.19 | 1.43 | 1.75 | -0.01 | -0.08 | -0.10 | 3.247 | 0.225 | 6.14 | 28.2 |
| 2.8 | 11.77 | 10.71 | 9.92 | -0.32 | 0.60 | 0.03 | 1.96 | 1.99 | 2.36 | 0.29 | 0.13 | -0.01 | 3.301 | 0.318 | 9.03 | 29.0 |
| 2.9 | 12.03 | 11.13 | 9.91 | -0.83 | 0.42 | -0.01 | 3.12 | 2.73 | 3.03 | 0.29 | 0.28 | 0.12 | 3.349 | 0.442 | 12.99 | 29.8 |
| 3.0 | 11.97 | 11.22 | 9.56 | -1.23 | 0.28 | -0.16 | 4.13 | 4.00 | 3.89 | -0.23 | 0.14 | 0.14 | 3.357 | 0.597 | 18.15 | 30.5 |
| 3.1 | 11.66 | 10.37 | 8.68 | -0.96 | 0.43 | -0.24 | 5.51 | 5.30 | 4.28 | -0.98 | 0.09 | -0.02 | 3.290 | 0.765 | 24.02 | 30.5 |
| 3.2 | 10.40 | 9.03 | 8.17 | -0.27 | 0.42 | -0.06 | 6.44 | 5.46 | 4.08 | -1.09 | 0.20 | -0.01 | 3.149 | 0.846 | 27.44 | 29.6 |
| 3.3 | 9.44 | 8.57 | 7.92 | -0.07 | 0.44 | -0.16 | 6.46 | 5.05 | 3.92 | -0.72 | 0.16 | 0.13 | 3.058 | 0.841 | 28.13 | 28.7 |
| 3.4 | 8.65 | 8.45 | 7.99 | -0.15 | 0.47 | -0.29 | 6.45 | 5.01 | 3.71 | -0.79 | 0.33 | 0.11 | 3.011 | 0.840 | 28.94 | 28.3 |
| 3.5 | 8.34 | 8.28 | 8.19 | 0.10 | 0.31 | -0.36 | 6.09 | 5.15 | 3.90 | -0.81 | 0.33 | -0.03 | 2.996 | 0.842 | 29.87 | 28.2 |
| 3.6 | 8.10 | 7.96 | 8.14 | 0.24 | 0.37 | -0.35 | 6.24 | 5.18 | 4.27 | -0.68 | 0.30 | -0.05 | 2.974 | 0.880 | 32.10 | 28.2 |
| 3.7 | 7.59 | 7.71 | 7.78 | 0.30 | 0.23 | -0.39 | 6.11 | 5.25 | 4.51 | -0.61 | 0.47 | -0.20 | 2.918 | 0.906 | 33.99 | 27.9 |
| 3.8 | 7.54 | 7.38 | 7.57 | 0.44 | 0.04 | -0.25 | 5.68 | 4.85 | 4.31 | -0.43 | 0.23 | -0.27 | 2.871 | 0.862 | 33.19 | 27.0 |
| 3.9 | 7.77 | 7.80 | 7.83 | 0.31 | 0.19 | -0.19 | 5.74 | 4.54 | 4.23 | -0.27 | 0.08 | -0.24 | 2.913 | 0.830 | 32.80 | 27.2 |
| 4.0 | 7.78 | 8.28 | 8.10 | 0.31 | 0.29 | -0.18 | 5.78 | 4.77 | 4.70 | -0.31 | 0.04 | -0.24 | 2.964 | 0.857 | 34.75 | 28.0 |
| 4.1 | 8.11 | 8.57 | 7.81 | 0.35 | 0.41 | -0.13 | 6.03 | 5.36 | 5.17 | -0.19 | 0.10 | -0.30 | 3.001 | 0.919 | 38.21 | 28.8 |
| 4.2 | 8.03 | 8.37 | 7.56 | 0.29 | 0.44 | 0.04 | 6.55 | 6.01 | 5.35 | -0.07 | 0.10 | -0.24 | 2.997 | 0.996 | 42.41 | 29.3 |
| 4.3 | 8.07 | 8.17 | 7.33 | 0.09 | 0.59 | 0.03 | 6.98 | 6.29 | 5.56 | 0.00 | 0.17 | 0.05 | 2.992 | 1.048 | 45.69 | 29.7 |
| 4.4 | 7.75 | 8.15 | 6.99 | 0.01 | 0.61 | -0.27 | 7.89 | 6.85 | 5.63 | -0.13 | 0.28 | 0.13 | 2.987 | 1.137 | 50.70 | 30.4 |
| 4.5 | 6.70 | 7.53 | 6.82 | -0.15 | 0.68 | -0.49 | 8.44 | 7.57 | 5.54 | -0.19 | 0.41 | -0.10 | 2.920 | 1.230 | 56.09 | 30.7 |
| 4.6 | 5.72 | 6.80 | 6.84 | -0.02 | 0.58 | -0.37 | 8.13 | 7.69 | 5.46 | -0.62 | 0.61 | -0.37 | 2.832 | 1.252 | 58.38 | 30.3 |
| 4.7 | 5.32 | 6.13 | 7.03 | 0.38 | 0.46 | -0.17 | 7.71 | 7.69 | 5.68 | -0.53 | 0.58 | -0.33 | 2.784 | 1.262 | 60.11 | 30.1 |
| 4.8 | 5.08 | 5.64 | 6.84 | 0.43 | 0.54 | -0.20 | 7.30 | 7.25 | 6.05 | -0.33 | 0.63 | -0.19 | 2.727 | 1.259 | 61.25 | 29.6 |
| 4.9 | 5.18 | 5.71 | 6.67 | 0.49 | 0.44 | -0.35 | 7.05 | 6.90 | 6.18 | -0.28 | 0.80 | -0.25 | 2.717 | 1.235 | 61.32 | 29.2 |
| 5.0 | 5.18 | 5.94 | 6.51 | 0.57 | 0.31 | -0.32 | 7.02 | 6.91 | 6.42 | -0.12 | 0.81 | -0.36 | 2.725 | 1.245 | 63.09 | 29.3 |
| 5.1 | 5.28 | 6.06 | 6.23 | 0.49 | 0.21 | -0.40 | 7.10 | 7.31 | 6.53 | 0.08 | 0.82 | -0.42 | 2.736 | 1.276 | 65.96 | 29.7 |
| 5.2 | 5.09 | 5.71 | 6.14 | 0.33 | 0.15 | -0.33 | 7.26 | 7.81 | 6.56 | 0.07 | 0.69 | -0.68 | 2.721 | 1.325 | 69.85 | 30.2 |
| 5.3 | 4.99 | 5.16 | 6.00 | 0.34 | 0.34 | -0.11 | 7.27 | 8.01 | 6.87 | 0.04 | 0.69 | -0.74 | 2.694 | 1.370 | 73.60 | 30.5 |
| 5.4 | 4.93 | 4.62 | 5.62 | 0.39 | 0.38 | 0.09 | 7.30 | 7.83 | 6.90 | 0.03 | 0.95 | -0.71 | 2.643 | 1.389 | 76.02 | 30.4 |
| 5.5 | 5.02 | 4.56 | 5.53 | 0.51 | 0.18 | 0.18 | 7.49 | 7.66 | 6.92 | 0.19 | 1.14 | -0.54 | 2.641 | 1.392 | 77.61 | 30.4 |
| 5.6 | 4.78 | 4.33 | 5.42 | 0.40 | -0.02 | 0.10 | 7.95 | 7.72 | 7.05 | 0.45 | 1.22 | -0.46 | 2.630 | 1.440 | 81.71 | 30.9 |
| 5.7 | 4.27 | 4.21 | 5.16 | 0.15 | -0.30 | 0.06 | 8.03 | 7.64 | 7.31 | 0.58 | 1.24 | -0.53 | 2.594 | 1.477 | 85.30 | 31.2 |
| 5.8 | 4.04 | 4.06 | 4.68 | -0.19 | -0.58 | 0.14 | 7.97 | 7.72 | 7.28 | 0.53 | 1.09 | -0.63 | 2.552 | 1.501 | 88.21 | 31.4 |
| 5.9 | 3.89 | 3.95 | 4.53 | -0.37 | -0.70 | 0.34 | 7.96 | 7.69 | 6.96 | 0.23 | 0.73 | -0.60 | 2.521 | 1.495 | 89.39 | 31.2 |
| 6.0 | 3.72 | 3.88 | 4.63 | -0.23 | -0.46 | 0.42 | 8.15 | 8.01 | 6.85 | -0.03 | 0.52 | -0.42 | 2.526 | 1.518 | 92.32 | 31.6 |
| 6.1 | 3.36 | 3.29 | 4.81 | -0.08 | -0.31 | 0.31 | 8.17 | 8.18 | 6.84 | 0.03 | 0.61 | -0.24 | 2.494 | 1.550 | 95.83 | 31.9 |
| 6.2 | 3.26 | 2.91 | 5.08 | -0.14 | -0.32 | 0.10 | 8.13 | 7.87 | 7.15 | 0.08 | 0.73 | -0.33 | 2.483 | 1.554 | 97.65 | 31.9 |
| 6.3 | 3.13 | 2.90 | 5.00 | -0.22 | -0.38 | 0.16 | 8.40 | 7.67 | 7.70 | 0.00 | 0.80 | -0.50 | 2.491 | 1.590 | 101.55 | 32.5 |
| 6.4 | 2.52 | 2.87 | 4.69 | -0.17 | -0.51 | 0.26 | 8.64 | 7.78 | 8.03 | -0.11 | 0.89 | -0.53 | 2.468 | 1.652 | 107.13 | 33.3 |
| 6.5 | 2.06 | 2.65 | 4.59 | -0.11 | -0.72 | 0.32 | 8.31 | 7.79 | 8.29 | -0.11 | 0.90 | -0.55 | 2.429 | 1.673 | 110.25 | 33.5 |
| 6.6 | 1.97 | 2.60 | 4.24 | -0.20 | -0.93 | 0.42 | 8.18 | 7.85 | 8.95 | -0.11 | 0.77 | -0.60 | 2.426 | 1.717 | 114.83 | 34.1 |
| 6.7 | 1.78 | 2.42 | 3.45 | -0.18 | -1.09 | 0.56 | 8.19 | 7.99 | 9.08 | -0.35 | 0.58 | -0.55 | 2.382 | 1.767 | 120.03 | 34.8 |
| 6.8 | 1.50 | 2.28 | 3.24 | 0.09 | -1.14 | 0.61 | 8.28 | 8.20 | 9.07 | -0.41 | 0.28 | -0.51 | 2.364 | 1.802 | 124.17 | 35.3 |
| 6.9 | 1.06 | 1.77 | 2.80 | 0.27 | -0.99 | 0.70 | 8.17 | 8.54 | 9.57 | -0.25 | 0.05 | -0.49 | 2.327 | 1.882 | 131.58 | 36.5 |
| 7.0 | 0.83 | 1.18 | 1.81 | 0.21 | -0.81 | 0.87 | 7.96 | 8.42 | 9.82 | -0.06 | -0.05 | -0.49 | 2.247 | 1.943 | 137.87 | 37.3 |
| 7.1 | 0.60 | 0.75 | 0.70 | 0.16 | -0.67 | 1.08 | 7.78 | 8.25 | 9.32 | -0.10 | 0.01 | -0.29 | 2.140 | 1.974 | 142.06 | 37.9 |
| 7.2 | 0.57 | 0.45 | 0.47 | 0.20 | -0.68 | 1.12 | 7.67 | 8.03 | 8.37 | -0.03 | 0.03 | -0.04 | 2.066 | 1.942 | 141.73 | 37.5 |
| 7.3 | 0.26 | 0.06 | 0.65 | 0.12 | -0.63 | 1.08 | 7.78 | 7.89 | 8.11 | 0.05 | 0.03 | 0.20 | 2.032 | 1.951 | 144.35 | 37.8 |
| 7.4 | -0.12 | -0.22 | 0.62 | 0.05 | -0.64 | 0.97 | 7.51 | 7.53 | 8.03 | 0.00 | 0.10 | 0.36 | 1.973 | 1.949 | 146.20 | 37.9 |
| 7.5 | -0.16 | -0.38 | 0.52 | 0.04 | -0.75 | 0.88 | 7.35 | 7.27 | 8.23 | 0.00 | 0.08 | 0.45 | 1.950 | 1.952 | 148.39 | 38.0 |
| 7.6 | -0.45 | -0.48 | -0.09 | -0.01 | -0.79 | 0.83 | 7.33 | 7.04 | 8.17 | -0.06 | 0.00 | 0.59 | 1.895 | 1.983 | 152.75 | 38.8 |
| 7.7 | -0.74 | -0.71 | -0.30 | 0.03 | -0.86 | 0.66 | 7.10 | 6.96 | 7.79 | -0.13 | -0.09 | 0.76 | 1.834 | 1.986 | 154.98 | 39.1 |
| 7.8 | -0.86 | -1.01 | -0.41 | 0.06 | -0.82 | 0.47 | 6.89 | 6.58 | 7.70 | -0.12 | -0.27 | 0.75 | 1.780 | 1.982 | 156.68 | 39.3 |
| 7.9 | -1.09 | -0.93 | -0.72 | 0.06 | -0.74 | 0.35 | 6.81 | 6.15 | 7.68 | -0.21 | -0.30 | 0.83 | 1.735 | 1.982 | 158.70 | 39.4 |
| 8.0 | -1.37 | -0.84 | -1.13 | 0.23 | -0.75 | 0.11 | 6.57 | 6.11 | 7.38 | -0.26 | -0.37 | 0.76 | 1.682 | 1.987 | 161.10 | 39.8 |
| 8.1 | -1.63 | -0.99 | -1.23 | 0.34 | -0.76 | 0.04 | 6.27 | 5.93 | 7.05 | -0.12 | -0.49 | 0.64 | 1.622 | 1.978 | 162.40 | 40.1 |
| 8.2 | -1.74 | -0.87 | -1.39 | 0.35 | -0.67 | -0.01 | 5.80 | 5.74 | 6.98 | -0.04 | -0.70 | 0.56 | 1.578 | 1.955 | 162.49 | 40.1 |
| 8.3 | -1.64 | -0.85 | -1.73 | 0.39 | -0.42 | -0.01 | 5.55 | 5.89 | 6.76 | 0.06 | -0.83 | 0.48 | 1.552 | 1.954 | 164.37 | 40.3 |
| 8.4 | -1.72 | -1.23 | -1.96 | 0.34 | -0.17 | 0.02 | 5.33 | 5.93 | 6.41 | 0.20 | -0.78 | 0.48 | 1.496 | 1.968 | 167.57 | 41.1 |
| 8.5 | -1.69 | -1.52 | -2.15 | 0.26 | -0.01 | -0.04 | 5.01 | 5.59 | 6.02 | 0.27 | -0.67 | 0.54 | 1.420 | 1.951 | 168.06 | 41.4 |
| 8.6 | -1.55 | -1.53 | -2.17 | 0.16 | 0.07 | -0.17 | 4.80 | 5.24 | 5.57 | 0.34 | -0.52 | 0.50 | 1.367 | 1.903 | 165.84 | 40.7 |
| 8.7 | -1.46 | -1.51 | -2.03 | -0.01 | 0.08 | -0.22 | 4.72 | 5.11 | 5.27 | 0.33 | -0.41 | 0.41 | 1.348 | 1.867 | 164.59 | 40.0 |
| 8.8 | -1.42 | -1.59 | -1.95 | -0.07 | 0.07 | -0.24 | 4.65 | 4.94 | 5.11 | 0.24 | -0.35 | 0.29 | 1.326 | 1.847 | 164.74 | 39.8 |
| 8.9 | -1.47 | -1.65 | -1.92 | -0.10 | 0.09 | -0.18 | 4.62 | 4.71 | 5.01 | 0.18 | -0.31 | 0.25 | 1.301 | 1.836 | 165.61 | 39.9 |
| 9.0 | -1.53 | -1.58 | -2.00 | -0.11 | 0.11 | -0.19 | 4.41 | 4.46 | 4.90 | 0.13 | -0.22 | 0.23 | 1.264 | 1.817 | 165.73 | 39.9 |
| 9.1 | -1.42 | -1.51 | -2.10 | -0.13 | 0.05 | -0.16 | 4.26 | 4.34 | 4.65 | 0.11 | -0.17 | 0.18 | 1.235 | 1.789 | 165.02 | 39.6 |
| 9.2 | -1.33 | -1.43 | -2.02 | -0.15 | 0.03 | -0.14 | 4.26 | 4.22 | 4.43 | 0.04 | -0.17 | 0.19 | 1.224 | 1.758 | 163.92 | 39.0 |
| 9.3 | -1.37 | -1.34 | -2.00 | -0.15 | 0.01 | -0.16 | 4.27 | 4.17 | 4.32 | -0.04 | -0.16 | 0.17 | 1.218 | 1.747 | 164.67 | 38.9 |
| 9.4 | -1.42 | -1.29 | -2.02 | -0.07 | 0.03 | -0.13 | 4.21 | 4.24 | 4.16 | -0.12 | -0.16 | 0.13 | 1.208 | 1.742 | 165.95 | 38.9 |
| 9.5 | -1.43 | -1.43 | -2.00 | 0.04 | 0.03 | -0.08 | 4.19 | 4.31 | 3.99 | -0.10 | -0.13 | 0.17 | 1.193 | 1.744 | 167.94 | 39.3 |
| 9.6 | -1.56 | -1.63 | -1.94 | 0.07 | 0.03 | -0.15 | 4.21 | 4.24 | 3.85 | -0.01 | -0.10 | 0.22 | 1.169 | 1.753 | 170.61 | 39.9 |
| 9.7 | -1.73 | -1.81 | -1.90 | 0.02 | -0.01 | -0.20 | 4.07 | 4.03 | 3.76 | 0.03 | -0.08 | 0.17 | 1.126 | 1.756 | 172.61 | 40.7 |
| 9.8 | -1.81 | -1.81 | -1.89 | -0.02 | -0.04 | -0.18 | 3.90 | 3.74 | 3.66 | 0.02 | -0.10 | 0.12 | 1.084 | 1.736 | 172.42 | 41.0 |
| 9.9 | -1.86 | -1.71 | -1.85 | -0.02 | -0.01 | -0.19 | 3.74 | 3.62 | 3.60 | -0.03 | -0.12 | 0.13 | 1.066 | 1.715 | 172.06 | 40.8 |
| 10.0 | -1.88 | -1.71 | -1.93 | 0.01 | 0.01 | -0.21 | 3.55 | 3.57 | 3.55 | -0.05 | -0.08 | 0.07 | 1.041 | 1.709 | 173.23 | 41.2 |
| 10.1 | -1.83 | -1.75 | -1.97 | 0.04 | -0.01 | -0.17 | 3.45 | 3.48 | 3.38 | -0.05 | -0.07 | 0.05 | 1.014 | 1.695 | 173.56 | 41.5 |
| 10.2 | -1.91 | -1.78 | -1.96 | 0.06 | -0.01 | -0.17 | 3.37 | 3.38 | 3.24 | -0.02 | -0.05 | 0.06 | 0.986 | 1.689 | 174.61 | 42.0 |
| 10.3 | -1.93 | -1.82 | -1.91 | 0.07 | -0.07 | -0.19 | 3.15 | 3.27 | 3.11 | 0.00 | -0.01 | 0.03 | 0.951 | 1.671 | 174.41 | 42.3 |
| 10.4 | -1.84 | -1.87 | -1.88 | 0.07 | -0.13 | -0.17 | 3.03 | 3.12 | 3.07 | 0.04 | -0.07 | -0.01 | 0.929 | 1.652 | 174.11 | 42.4 |
| 10.5 | -1.83 | -1.86 | -1.93 | 0.01 | -0.12 | -0.14 | 2.94 | 2.90 | 2.97 | 0.07 | -0.12 | -0.02 | 0.897 | 1.637 | 174.21 | 42.9 |
| 10.6 | -1.80 | -1.72 | -1.93 | -0.02 | -0.07 | -0.13 | 2.83 | 2.74 | 2.83 | 0.01 | -0.14 | -0.04 | 0.873 | 1.605 | 172.45 | 42.7 |
| 10.7 | -1.76 | -1.60 | -1.90 | 0.02 | -0.08 | -0.09 | 2.75 | 2.75 | 2.74 | -0.02 | -0.13 | -0.05 | 0.868 | 1.583 | 171.72 | 42.2 |
| 10.8 | -1.74 | -1.65 | -1.94 | 0.05 | -0.07 | -0.07 | 2.68 | 2.78 | 2.64 | 0.02 | -0.18 | -0.03 | 0.853 | 1.583 | 173.26 | 42.6 |
| 10.9 | -1.71 | -1.73 | -1.92 | 0.01 | -0.01 | -0.05 | 2.63 | 2.65 | 2.44 | 0.06 | -0.18 | -0.02 | 0.819 | 1.569 | 173.31 | 43.3 |
| 11.0 | -1.74 | -1.68 | -1.81 | -0.05 | 0.01 | -0.05 | 2.58 | 2.50 | 2.35 | 0.02 | -0.14 | 0.02 | 0.802 | 1.546 | 172.34 | 43.2 |
| 11.1 | -1.79 | -1.65 | -1.81 | -0.04 | 0.01 | -0.09 | 2.47 | 2.46 | 2.27 | -0.05 | -0.13 | 0.02 | 0.781 | 1.536 | 172.79 | 43.6 |
| 11.2 | -1.77 | -1.65 | -1.74 | 0.03 | -0.01 | -0.07 | 2.34 | 2.37 | 2.13 | -0.07 | -0.11 | -0.01 | 0.753 | 1.513 | 171.73 | 43.9 |
| 11.3 | -1.75 | -1.62 | -1.64 | 0.08 | -0.01 | -0.06 | 2.24 | 2.28 | 2.06 | -0.03 | -0.14 | 0.01 | 0.737 | 1.488 | 170.41 | 43.7 |
| 11.4 | -1.71 | -1.60 | -1.57 | 0.06 | 0.02 | -0.09 | 2.14 | 2.21 | 2.07 | 0.02 | -0.15 | 0.00 | 0.728 | 1.468 | 169.60 | 43.4 |
| 11.5 | -1.67 | -1.58 | -1.61 | 0.03 | 0.05 | -0.07 | 2.07 | 2.14 | 2.04 | 0.02 | -0.11 | -0.02 | 0.713 | 1.460 | 170.15 | 43.7 |
| 11.6 | -1.66 | -1.57 | -1.59 | 0.03 | 0.03 | -0.06 | 1.96 | 2.06 | 1.90 | 0.01 | -0.09 | 0.00 | 0.686 | 1.441 | 169.39 | 44.3 |
| 11.7 | -1.58 | -1.55 | -1.51 | 0.04 | 0.02 | -0.10 | 1.87 | 1.97 | 1.85 | 0.01 | -0.10 | -0.01 | 0.672 | 1.413 | 167.59 | 44.0 |
| 11.8 | -1.53 | -1.50 | -1.48 | 0.03 | 0.02 | -0.08 | 1.85 | 1.88 | 1.82 | 0.02 | -0.11 | -0.04 | 0.664 | 1.394 | 166.76 | 43.7 |
| 11.9 | -1.54 | -1.44 | -1.46 | 0.04 | 0.04 | -0.06 | 1.78 | 1.84 | 1.78 | 0.01 | -0.11 | -0.05 | 0.652 | 1.380 | 166.48 | 43.8 |
| 12.0 | -1.48 | -1.43 | -1.45 | 0.04 | 0.04 | -0.05 | 1.70 | 1.81 | 1.73 | 0.02 | -0.09 | -0.04 | 0.640 | 1.365 | 166.01 | 43.8 |
| 12.1 | -1.44 | -1.42 | -1.46 | 0.03 | 0.04 | -0.05 | 1.67 | 1.74 | 1.66 | 0.04 | -0.08 | -0.05 | 0.625 | 1.353 | 165.91 | 44.1 |
| 12.5 | -1.38 | -1.32 | -1.30 | 0.01 | 0.05 | -0.01 | 1.43 | 1.53 | 1.39 | 0.04 | 0.00 | -0.05 | 0.564 | 1.286 | 162.91 | 45.0 |
| 13.0 | -1.20 | -1.22 | -1.09 | -0.01 | 0.03 | -0.02 | 1.17 | 1.22 | 1.18 | 0.01 | -0.05 | -0.02 | 0.500 | 1.192 | 157.02 | 45.5 |
| 13.5 | -1.00 | -0.99 | -0.93 | 0.00 | 0.03 | -0.01 | 0.97 | 1.00 | 1.00 | 0.02 | -0.03 | 0.02 | 0.456 | 1.087 | 148.69 | 44.8 |
| 14.0 | -0.80 | -0.80 | -0.76 | 0.01 | 0.02 | -0.01 | 0.81 | 0.85 | 0.86 | 0.00 | -0.02 | -0.02 | 0.428 | 0.985 | 139.72 | 43.1 |
| 14.5 | -0.65 | -0.65 | -0.62 | 0.00 | 0.03 | 0.01 | 0.72 | 0.72 | 0.75 | 0.01 | -0.01 | -0.01 | 0.407 | 0.898 | 131.97 | 41.6 |
| 15.0 | -0.49 | -0.48 | -0.47 | 0.00 | 0.01 | 0.00 | 0.65 | 0.69 | 0.67 | 0.01 | -0.01 | 0.01 | 0.416 | 0.809 | 122.99 | 37.4 |
| 15.5 | -0.41 | -0.41 | -0.42 | 0.01 | 0.02 | -0.01 | 0.61 | 0.66 | 0.67 | 0.00 | -0.02 | 0.00 | 0.421 | 0.767 | 120.45 | 35.4 |
| 16.0 | -0.30 | -0.32 | -0.31 | 0.00 | 0.02 | 0.00 | 0.57 | 0.58 | 0.58 | 0.00 | -0.01 | 0.00 | 0.416 | 0.696 | 112.94 | 33.2 |
| 16.5 | -0.25 | -0.23 | -0.23 | 0.02 | 0.02 | 0.00 | 0.54 | 0.55 | 0.54 | 0.00 | 0.01 | 0.00 | 0.423 | 0.644 | 107.66 | 30.6 |
| 17.0 | -0.17 | -0.18 | -0.17 | 0.01 | 0.01 | 0.00 | 0.48 | 0.51 | 0.51 | 0.01 | -0.01 | 0.01 | 0.421 | 0.593 | 102.17 | 29.0 |
| 17.5 | -0.11 | -0.13 | -0.10 | 0.00 | 0.01 | -0.01 | 0.45 | 0.45 | 0.46 | 0.01 | 0.00 | -0.01 | 0.422 | 0.540 | 95.77 | 27.0 |
| 18.0 | -0.05 | -0.05 | -0.05 | 0.01 | 0.01 | 0.00 | 0.42 | 0.40 | 0.43 | 0.00 | 0.00 | 0.00 | 0.431 | 0.485 | 88.42 | 24.5 |
| 18.5 | 0.01 | 0.00 | 0.00 | 0.01 | 0.00 | -0.01 | 0.38 | 0.38 | 0.39 | 0.00 | 0.01 | 0.00 | 0.440 | 0.438 | 82.05 | 22.3 |
| 19.0 | 0.05 | 0.06 | 0.05 | 0.01 | 0.01 | 0.00 | 0.36 | 0.36 | 0.37 | 0.01 | 0.00 | -0.01 | 0.458 | 0.396 | 76.23 | 19.7 |
| 19.5 | 0.08 | 0.09 | 0.09 | 0.00 | 0.00 | 0.00 | 0.35 | 0.34 | 0.34 | 0.01 | 0.00 | -0.01 | 0.470 | 0.362 | 71.62 | 18.0 |
| 20.0 | 0.12 | 0.13 | 0.14 | 0.00 | 0.00 | 0.00 | 0.31 | 0.31 | 0.33 | 0.01 | 0.01 | 0.00 | 0.487 | 0.324 | 65.77 | 15.9 |
| 20.5 | 0.16 | 0.17 | 0.17 | 0.00 | 0.00 | 0.00 | 0.29 | 0.29 | 0.30 | 0.00 | 0.00 | 0.00 | 0.502 | 0.290 | 60.15 | 14.2 |
| 21.0 | 0.20 | 0.20 | 0.21 | 0.01 | 0.00 | 0.00 | 0.27 | 0.27 | 0.28 | 0.01 | 0.00 | 0.00 | 0.518 | 0.261 | 55.48 | 12.7 |
| 21.5 | 0.22 | 0.23 | 0.23 | 0.00 | 0.00 | 0.00 | 0.24 | 0.25 | 0.25 | 0.01 | 0.00 | 0.00 | 0.531 | 0.235 | 51.15 | 11.5 |
| 22.0 | 0.26 | 0.27 | 0.26 | 0.00 | 0.00 | 0.00 | 0.23 | 0.23 | 0.24 | 0.00 | 0.00 | 0.00 | 0.556 | 0.210 | 46.72 | 9.8 |
| 22.5 | 0.29 | 0.30 | 0.29 | 0.01 | 0.00 | 0.00 | 0.21 | 0.22 | 0.22 | 0.00 | 0.00 | 0.00 | 0.571 | 0.191 | 43.55 | 8.8 |
| 23.0 | 0.31 | 0.32 | 0.31 | 0.00 | 0.00 | 0.00 | 0.20 | 0.20 | 0.21 | 0.01 | 0.00 | 0.00 | 0.585 | 0.175 | 40.82 | 8.0 |

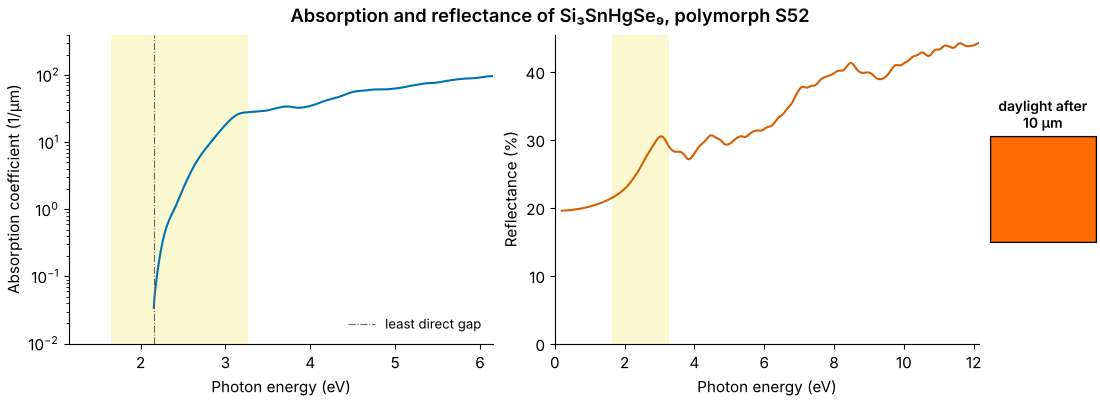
The absorption coefficient of the mean permittivity (left), and the reflectance face on as a mean over polarisations, smoothed by 0.05 eV (middle), moved up by 0.52 eV to HSE06's gap. Yellow marks the visible range. The square is the colour of daylight after 10 µm of the crystal, with no loss to reflection.

Daylight that has passed 10 µm of the crystal has the CIELAB coordinates L* 69, a* 63, b* 117, which is orange. With no shift it has L* 0, a* 1, b* 0, which is black. Daylight and the eye are the CIE's standards, D65 and the observer of 1931.

These are the most prominent peaks of the mean ε₂ between bands below 12 eV, after smoothing by 0.1 eV. The shares are those of the transitions within 0.25 eV of each, by the shells on which they start and end.

| Energy (eV) | ε₂ | Largest shares |
| --- | --- | --- |
| 6.94 | 8.66 | Se p → Se p 30%, Se p → Si p 14% and Se p → Se d 9% |

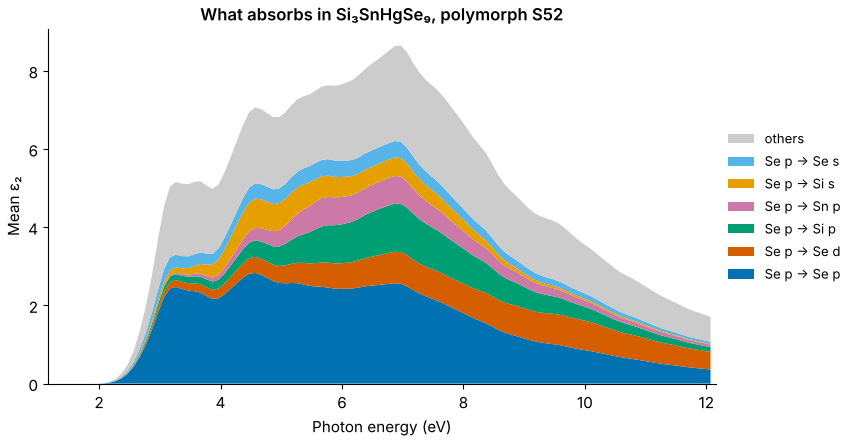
The mean ε₂, moved up by 0.52 eV to HSE06's gap, smoothed by 0.1 eV and split by the shells on which its transitions start and end. The shares are those at the coarser mesh's points, by the states' weights in the atoms' spheres.

#### Energy loss and films

A fast electron loses energy in proportion to −Im(1/ε), which peaks at a plasmon, where ε₁ passes through zero. A peak at which ε₁ stays far from zero comes from transitions between bands, and the main plasmon can lie above the range shown. Local fields, which are left out, move such peaks, and transitions above 30 eV count here only by their static part.

A free-standing film of thickness d passes the share |(1 − r²) e^(iδ) / (1 − r² e^(2iδ))|² of the light, with r = (√ε − 1)/(√ε + 1) and δ = 2π √ε d/λ. The table gives it in %, for the mean permittivity.

| Wavelength (nm) | 50 nm | 200 nm | 1000 nm |
| --- | --- | --- | --- |
| 193 | 0.3 | 0.0 | 0.0 |
| 248 | 2.6 | 0.0 | 0.0 |
| 355 | 14.0 | 0.1 | 0.0 |
| 405 | 19.2 | 0.6 | 0.0 |
| 486 | 35.4 | 24.0 | 3.3 |
| 589 | 38.7 | 95.8 | 53.4 |
| 656 | 41.8 | 50.9 | 40.4 |
| 1064 | 61.0 | 100.0 | 99.3 |
| 1550 | 75.9 | 52.5 | 48.8 |
| 2500 | 88.9 | 46.9 | 93.7 |

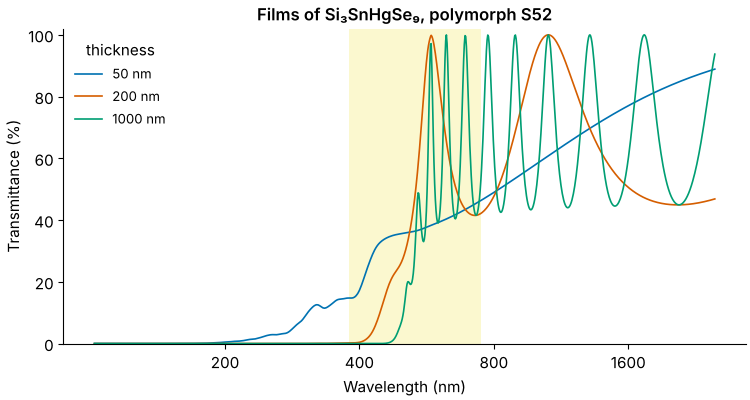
The transmittance of free-standing films of fine grains, with their interference fringes, moved up by 0.52 eV to HSE06's gap. Yellow marks the visible range.

#### Refractive index

Under the gap the principal indices are the roots of the tensor's eigenvalues, and the birefringence is the greatest less the least. The lattice's part, which lowers the index in the infrared, is left out.

| Wavelength (nm) | Least | Middle | Greatest | Mean | Birefringence |
| --- | --- | --- | --- | --- | --- |
| 656 | 2.715 | 2.777 | 2.871 | 2.787 | 0.156 |
| 1064 | 2.582 | 2.638 | 2.722 | 2.647 | 0.140 |
| 1550 | 2.549 | 2.603 | 2.683 | 2.612 | 0.135 |
| 2500 | 2.532 | 2.585 | 2.664 | 2.593 | 0.132 |
| 5000 | 2.524 | 2.577 | 2.655 | 2.585 | 0.131 |

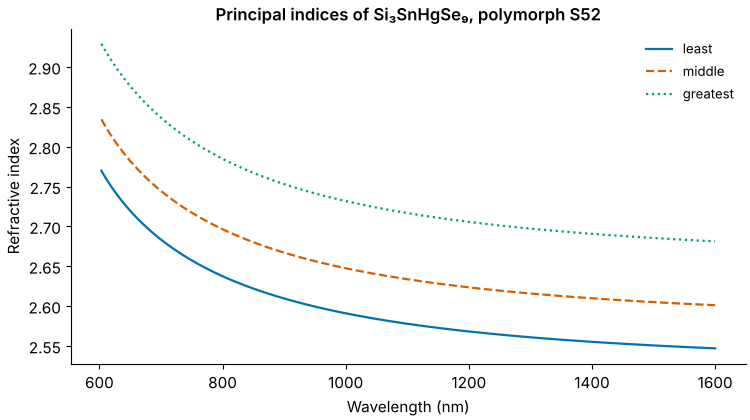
The three principal refractive indices where the crystal doesn't absorb by direct transitions, moved up by 0.52 eV to HSE06's gap. The lattice's part is left out.

Up to 1.62 eV the mean permittivity fits Sellmeier's form n² = 3.5896 + 3.0825 λ²/(λ² − 0.11220), with λ in µm, and misses by 2.6e-04 as a root mean square. From it come the group index, n − λ dn/dλ, and the dispersion of the group velocity, λ³/(2πc²) d²n/dλ². The lattice's part, which turns the dispersion negative in the infrared, is left out.

| Wavelength (nm) | Index | Group index | Dispersion (fs²/mm) |
| --- | --- | --- | --- |
| 1064 | 2.648 | 2.790 | 907 |
| 1550 | 2.612 | 2.673 | 528 |
| 2500 | 2.594 | 2.616 | 300 |

#### As a solar absorber

A film of thickness d with a mirror behind it absorbs the share 1 − exp(−2αd) of each energy in the standard spectrum AM1.5G (ASTM G173, 1000 W/m²), which gives its short-circuit current J. Its dark current is taken as the emission of a perfect absorber with its gap of 2.1555 eV, without spin–orbit coupling, at 300 K: J₀ = 2πq (kT)³ (x² + 2x + 2) exp(−x)/(h³c²) = 1.20e-30 mA/cm², with q the electron's charge and x the gap over kT. So a weak edge lowers the current, and isn't allowed to raise the open-circuit voltage, V = kT ln(J/J₀ + 1)/q. The efficiency is the greatest power on the diode's curve, J × V × the fill factor, over the sunlight's. All the sunlight above the gap would give 11.4 mA/cm² and 19.5%, which is Shockley and Queisser's limit. Defects, reflection and transport are left out.

| Thickness (nm) | J (mA/cm²) | Share of the light above the gap (%) | V (V) | Fill factor | Efficiency (%) |
| --- | --- | --- | --- | --- | --- |
| 50 | 4.10 | 36 | 1.818 | 0.926 | 6.9 |
| 100 | 5.45 | 48 | 1.825 | 0.926 | 9.2 |
| 200 | 6.76 | 59 | 1.830 | 0.927 | 11.5 |
| 500 | 8.33 | 73 | 1.836 | 0.927 | 14.2 |
| 1000 | 9.36 | 82 | 1.839 | 0.927 | 15.9 |
| 2000 | 10.16 | 89 | 1.841 | 0.927 | 17.3 |
| 5000 | 10.87 | 95 | 1.843 | 0.927 | 18.6 |

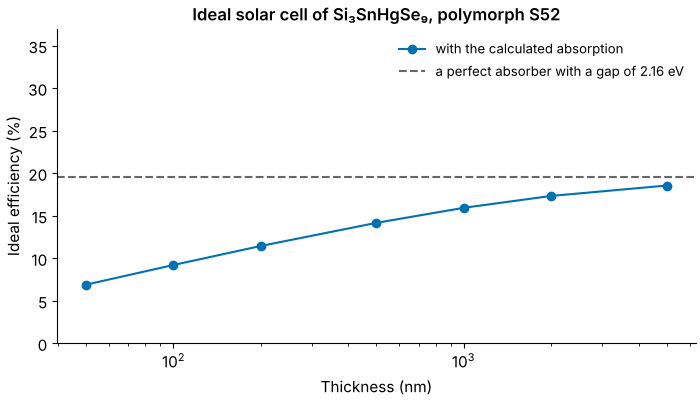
An ideal solar cell's efficiency against the film's thickness, with two passes of the light and a perfect absorber's dark current.

#### Error bars

Each value was found again from the coarser mesh's spectrum, and with the gap raised by its own error bar. Its error bar is the root of the sum of the two changes' squares. That covers the sampling of the Brillouin zone alone. The last column has each value with r²SCAN+rVV10's own gap, and so shows how much it hangs on the functional. Neither covers excitons, local fields or the lattice's motion.

|  | Finer mesh | Coarser mesh | Gap raised by its error bar | ± | With no shift |
| --- | --- | --- | --- | --- | --- |
| Mean electronic permittivity after the shift | 6.672 | 6.684 | 6.660 | 0.017 | 7.285 |
| Least principal permittivity | 6.357 | 6.397 | 6.347 | 0.041 | 6.922 |
| Greatest principal permittivity | 7.032 | 7.037 | 7.019 | 0.014 | 7.702 |
| Mean index at 1064 nm | 2.6472 | 2.6502 | 2.6445 | 0.0041 | 2.7984 |
| Birefringence at 1064 nm without local fields | 0.1396 | 0.1310 | 0.1393 | 0.0086 | 0.1571 |
| Energy at which absorption first reaches 1 per µm (eV) | 2.396 | 2.377 | 2.406 | 0.022 | 1.916 |
| Absorption 0.5 eV above the least direct gap (1/µm) | 5.02 | 4.70 | 5.04 | 0.32 | 3.99 |
| Absorption 1 eV above the least direct gap (1/µm) | 26.39 | 25.36 | 26.47 | 1.03 | 21.82 |
| Ideal solar efficiency of a 500 nm film (%) | 14.17 | 14.66 | 13.99 | 0.52 | 22.25 |
| Ideal solar efficiency of a 2 µm film (%) | 17.34 | 17.45 | 17.13 | 0.24 | 26.73 |
| Solar limit of a perfect absorber with the same gap (%) | 19.51 | 19.51 | 19.28 | 0.23 | 30.15 |
| Reflectance at 589 nm (%) | 23.29 | 23.39 | 23.21 | 0.13 | 28.02 |

The error bar of HSE06's gaps is the 0.0110 eV between its two meshes, and covers the mesh alone.

#### Limits

The shift rests on HSE06. Another hybrid can give another gap, which the error bars don't cover.

Local fields differ between the axes, so they can change the birefringence by far more than its error bar here. A self-consistent response to a field includes them, and this spectrum doesn't.

Gaussians at a few k-points give the absorption just above the edge as separate bumps, and what they spill under the least direct gap is cut from ε₂ but kept in ε₁. So the onset and any thin film's efficiency are rough.

```

mean electronic permittivity after the shift: 6.67 + 0.04 = 6.71, not 6.67 (0.6% more)
mean index at 1064 nm: 2.655, not 2.647 (0.3% more)
local fields are still left out, and the other values, tables and pictures keep the first bands
wall time: 766 s on 16 CPU cores (AMD EPYC)
```

Further known sources of error: the limited number of empty bands; an incomplete relaxation.

## Carrier masses of Si3SnHgSe9 (S52)

The bands are VASP's, in r²SCAN, with a Hubbard U where the polymorph has one.

The values are those of state S52, which stands for the polymorph.

### The bands

The cell, in Å, is the one relaxed in r²SCAN+rVV10, with 28 atoms. Tensors below are in its Cartesian frame, directions in square brackets are the nearest short multiples of its vectors, within 8°, and k-points are fractions of its reciprocal vectors.

```
    6.7245     0.0005    -0.0146
    3.3460     5.8622     0.0047
    0.9878     0.7092    19.4969
```

The density was found in r²SCAN without spin–orbit coupling, in VASP, with plane waves to 500 eV on a 5×5×2 mesh. rVV10, which serves the forces, is left out.

VASP printed these iterations, with the energy, its change and the residuals:

```
       N       E                     dE             d eps       ncg     rms          rms(c)
DAV:   1    -0.470508752895E+03   -0.47051E+03   -0.45511E+00 10216   0.112E+01    0.405E+00
DAV:   2    -0.470431806323E+03    0.76947E-01   -0.44174E-01 12680   0.532E+00    0.296E+00
DAV:   3    -0.470429835429E+03    0.19709E-02   -0.15663E-01 12080   0.172E+00    0.117E+00
DAV:   4    -0.470430923265E+03   -0.10878E-02   -0.17704E-02 12240   0.919E-01    0.291E-01
DAV:   5    -0.470430997131E+03   -0.73866E-04   -0.24735E-03 11248   0.213E-01    0.109E-01
DAV:   6    -0.470430820588E+03    0.17654E-03   -0.15207E-04  6408   0.156E-01    0.478E-02
DAV:   7    -0.470430821183E+03   -0.59467E-06   -0.68515E-05  5168   0.140E-01    0.199E-02
DAV:   8    -0.470430796996E+03    0.24187E-04   -0.55116E-05  4936   0.132E-01    0.793E-03
DAV:   9    -0.470430793989E+03    0.30072E-05   -0.38498E-05  4912   0.134E-01
   1 F= -.47043079E+03 E0= -.47043079E+03  d E =-.450143E-11
```

Transport needs the bands' slopes within a few kT of each edge, which a uniform mesh smooths over where a valley is narrow. So the levels were found on an 8×8×2 mesh, and its spacing was then halved, up to three times, wherever a band bends sharply near an edge. That gave 277 distinct k-points, 68 of them on the uniform mesh. 16 valence and 6 conduction bands come within 1.2 eV of the edges, and BoltzTraP2 fitted each by a Fourier series that reaches 173 Å in real space. The density, the levels and the fit took 6147 s on 16 CPUs (AMD EPYC).

These are the levels in eV that VASP returned at the 160 k-points that come nearest to either edge, with the nearest first. V1 is the highest valence level and C1 the lowest conduction level.

| k | V3 | V2 | V1 | C1 | C2 | C3 |
| --- | --- | --- | --- | --- | --- | --- |
| (0, 0, 0) | 1.9091 | 2.1106 | 2.1274 | 3.7834 | 4.0965 | 4.4297 |
| (0, 0.031, 0) | 1.9012 | 2.0886 | 2.1363 | 3.7988 | 4.1058 | 4.4394 |
| (0.031, 0.031, 0) | 1.9070 | 2.0851 | 2.1354 | 3.7999 | 4.1054 | 4.4371 |
| (0, 0.062, 0) | 1.8785 | 2.0553 | 2.1351 | 3.8419 | 4.1320 | 4.4671 |
| (0, 0.031, −0.125) | 1.9036 | 2.0816 | 2.1344 | 3.8092 | 4.1043 | 4.4367 |
| (0, 0.031, 0.125) | 1.8926 | 2.0919 | 2.1339 | 3.8102 | 4.0965 | 4.4416 |
| (0.031, 0.031, −0.125) | 1.9016 | 2.0782 | 2.1338 | 3.8125 | 4.1002 | 4.4364 |
| (0.031, 0.031, 0.125) | 1.9049 | 2.0889 | 2.1330 | 3.8092 | 4.0998 | 4.4372 |
| (0.031, −0.031, 0) | 1.8779 | 2.0894 | 2.1328 | 3.8280 | 4.1250 | 4.4635 |
| (0.062, 0.062, 0) | 1.9005 | 2.0403 | 2.1319 | 3.8462 | 4.1302 | 4.4583 |
| (0.031, −0.031, 0.125) | 1.8867 | 2.0832 | 2.1308 | 3.8354 | 4.1271 | 4.4593 |
| (0, 0.031, −0.25) | 1.8976 | 2.0747 | 2.1307 | 3.8369 | 4.0910 | 4.4351 |
| (0.031, −0.031, −0.125) | 1.8650 | 2.0917 | 2.1306 | 3.8407 | 4.1127 | 4.4676 |
| (0.062, 0.031, 0) | 1.8923 | 2.0809 | 2.1306 | 3.8313 | 4.1237 | 4.4566 |
| (0.031, 0.031, −0.25) | 1.8909 | 2.0722 | 2.1303 | 3.8417 | 4.0851 | 4.4356 |
| (0, 0.062, 0.25) | 1.8612 | 2.0586 | 2.1302 | 3.8799 | 4.1019 | 4.4723 |
| (0, 0.031, 0.25) | 1.8825 | 2.0894 | 2.1295 | 3.8393 | 4.0792 | 4.4418 |
| (0.062, 0.031, −0.125) | 1.8805 | 2.0748 | 2.1293 | 3.8450 | 4.1154 | 4.4579 |
| (0.031, 0.031, 0.25) | 1.8969 | 2.0872 | 2.1284 | 3.8367 | 4.0848 | 4.4366 |
| (0.062, 0.031, 0.125) | 1.8968 | 2.0844 | 2.1281 | 3.8377 | 4.1223 | 4.4550 |
| (0, 0.031, −0.375) | 1.8866 | 2.0720 | 2.1279 | 3.8694 | 4.0700 | 4.4354 |
| (0, 0, 0.125) | 1.9051 | 2.1083 | 2.1259 | 3.7947 | 4.0909 | 4.4294 |
| (0.062, 0.062, 0.25) | 1.8937 | 2.0474 | 2.1277 | 3.8770 | 4.1124 | 4.4576 |
| (0.031, 0.031, −0.375) | 1.8817 | 2.0704 | 2.1274 | 3.8738 | 4.0653 | 4.4349 |
| (0.031, −0.031, 0.25) | 1.8862 | 2.0758 | 2.1271 | 3.8593 | 4.1171 | 4.4574 |
| (0, 0.031, 0.375) | 1.8764 | 2.0823 | 2.1269 | 3.8723 | 4.0605 | 4.4401 |
| (0, 0.031, 0.5) | 1.8778 | 2.0751 | 2.1266 | 3.8866 | 4.0548 | 4.4375 |
| (0.031, −0.031, −0.25) | 1.8555 | 2.0885 | 2.1265 | 3.8688 | 4.0946 | 4.4690 |
| (0.062, 0.031, −0.25) | 1.8680 | 2.0694 | 2.1262 | 3.8732 | 4.0998 | 4.4582 |
| (0.031, 0.031, 0.375) | 1.8868 | 2.0806 | 2.1259 | 3.8699 | 4.0656 | 4.4357 |
| (0.031, 0.031, 0.5) | 1.8802 | 2.0737 | 2.1259 | 3.8876 | 4.0551 | 4.4350 |
| (0.031, 0, 0) | 1.8986 | 2.1095 | 2.1254 | 3.7994 | 4.1063 | 4.4410 |
| (0, 0.062, −0.25) | 1.8868 | 2.0391 | 2.1251 | 3.8754 | 4.1237 | 4.4599 |
| (0.062, −0.031, 0) | 1.8470 | 2.0852 | 2.1247 | 3.8810 | 4.1593 | 4.5060 |
| (0.031, 0, −0.125) | 1.8879 | 2.1065 | 2.1246 | 3.8124 | 4.0973 | 4.4427 |
| (0, 0, 0.25) | 1.8952 | 2.1017 | 2.1240 | 3.8240 | 4.0752 | 4.4288 |
| (0.031, −0.031, −0.375) | 1.8551 | 2.0811 | 2.1240 | 3.8982 | 4.0789 | 4.4670 |
| (0.062, 0.062, −0.25) | 1.8845 | 2.0266 | 2.1238 | 3.8865 | 4.1120 | 4.4567 |
| (0.062, 0.031, 0.25) | 1.8925 | 2.0827 | 2.1238 | 3.8614 | 4.1111 | 4.4539 |
| (0.031, 0, 0.125) | 1.9022 | 2.1076 | 2.1235 | 3.8080 | 4.1046 | 4.4389 |
| (0, 0, 0.375) | 1.8848 | 2.0950 | 2.1233 | 3.8579 | 4.0548 | 4.4280 |
| (0, 0, 0.5) | 1.8804 | 2.0923 | 2.1232 | 3.8742 | 4.0440 | 4.4277 |
| (0.031, 0, −0.25) | 1.8758 | 2.0998 | 2.1230 | 3.8420 | 4.0802 | 4.4430 |
| (0.062, −0.031, −0.125) | 1.8333 | 2.0866 | 2.1228 | 3.8941 | 4.1451 | 4.5114 |
| (0.062, −0.031, 0.125) | 1.8592 | 2.0799 | 2.1227 | 3.8850 | 4.1651 | 4.5009 |
| (0.031, 0, −0.375) | 1.8700 | 2.0932 | 2.1222 | 3.8738 | 4.0620 | 4.4417 |
| (0.094, 0.031, 0) | 1.8639 | 2.0749 | 2.1221 | 3.8862 | 4.1573 | 4.4945 |
| (0, 0.062, 0.5) | 1.8683 | 2.0430 | 2.1219 | 3.9214 | 4.0852 | 4.4652 |
| (0.031, 0, 0.5) | 1.8739 | 2.0906 | 2.1218 | 3.8858 | 4.0568 | 4.4395 |
| (0.031, 0, 0.25) | 1.8967 | 2.1007 | 2.1217 | 3.8346 | 4.0918 | 4.4376 |
| (0.062, 0.031, 0.375) | 1.8815 | 2.0765 | 2.1216 | 3.8916 | 4.0933 | 4.4541 |
| (0.031, 0, 0.375) | 1.8850 | 2.0935 | 2.1215 | 3.8670 | 4.0717 | 4.4378 |
| (0.062, −0.062, 0) | 1.8211 | 2.0518 | 2.1213 | 3.9356 | 4.1960 | 4.5506 |
| (0.094, 0.031, −0.125) | 1.8493 | 2.0695 | 2.1213 | 3.9001 | 4.1466 | 4.4975 |
| (0.062, 0.062, 0.5) | 1.8781 | 2.0339 | 2.1208 | 3.9252 | 4.0861 | 4.4559 |
| (0.062, 0, 0) | 1.8725 | 2.1047 | 2.1197 | 3.8438 | 4.1338 | 4.4731 |
| (0.062, 0, −0.125) | 1.8579 | 2.1012 | 2.1197 | 3.8575 | 4.1222 | 4.4765 |
| (0.094, 0.031, 0.125) | 1.8731 | 2.0775 | 2.1197 | 3.8893 | 4.1601 | 4.4918 |
| (0.062, −0.031, −0.25) | 1.8268 | 2.0830 | 2.1192 | 3.9191 | 4.1280 | 4.5140 |
| (0.062, −0.031, 0.25) | 1.8629 | 2.0728 | 2.1191 | 3.9037 | 4.1588 | 4.4991 |
| (0.062, 0, −0.25) | 1.8471 | 2.0943 | 2.1187 | 3.8849 | 4.1054 | 4.4780 |
| (0.094, 0.031, −0.25) | 1.8384 | 2.0643 | 2.1187 | 3.9252 | 4.1320 | 4.4990 |
| (0.062, 0, −0.375) | 1.8470 | 2.0876 | 2.1180 | 3.9117 | 4.0913 | 4.4766 |
| (0.062, 0, 0.125) | 1.8819 | 2.1031 | 2.1176 | 3.8492 | 4.1362 | 4.4697 |
| (0.062, 0, 0.5) | 1.8569 | 2.0849 | 2.1173 | 3.9182 | 4.0925 | 4.4731 |
| (0.062, −0.031, −0.375) | 1.8308 | 2.0758 | 2.1168 | 3.9424 | 4.1170 | 4.5122 |
| (0.062, 0, 0.375) | 1.8710 | 2.0880 | 2.1166 | 3.8993 | 4.1094 | 4.4697 |
| (0.062, 0, 0.25) | 1.8812 | 2.0958 | 2.1164 | 3.8710 | 4.1273 | 4.4683 |
| (0.094, 0.031, 0.25) | 1.8726 | 2.0752 | 2.1160 | 3.9078 | 4.1532 | 4.4908 |
| (0.062, −0.062, −0.25) | 1.8091 | 2.0526 | 2.1154 | 3.9692 | 4.1639 | 4.5607 |
| (0.125, 0.062, 0) | 1.8521 | 2.0309 | 2.1147 | 3.9468 | 4.1914 | 4.5254 |
| (0.094, 0.031, 0.375) | 1.8630 | 2.0690 | 2.1142 | 3.9331 | 4.1383 | 4.4922 |
| (0.094, 0, −0.125) | 1.8255 | 2.0911 | 2.1114 | 3.9212 | 4.1609 | 4.5256 |
| (0.062, −0.062, 0.25) | 1.8399 | 2.0405 | 2.1113 | 3.9530 | 4.2004 | 4.5421 |
| (0.094, 0, −0.25) | 1.8179 | 2.0842 | 2.1109 | 3.9446 | 4.1456 | 4.5283 |
| (0.094, 0, 0) | 1.8401 | 2.0947 | 2.1108 | 3.9076 | 4.1743 | 4.5210 |
| (0.125, 0.062, 0.25) | 1.8599 | 2.0346 | 2.1107 | 3.9624 | 4.1903 | 4.5224 |
| (0.125, 0.062, −0.25) | 1.8285 | 2.0211 | 2.1089 | 3.9820 | 4.1698 | 4.5300 |
| (0.094, 0, 0.125) | 1.8524 | 2.0931 | 2.1087 | 3.9097 | 4.1803 | 4.5170 |
| (0.094, 0, 0.375) | 1.8477 | 2.0779 | 2.1083 | 3.9485 | 4.1609 | 4.5185 |
| (0.094, 0, 0.25) | 1.8553 | 2.0858 | 2.1078 | 3.9258 | 4.1756 | 4.5159 |
| (0.062, −0.062, 0.5) | 1.8269 | 2.0406 | 2.1070 | 3.9892 | 4.1652 | 4.5523 |
| (0.125, 0.062, 0.5) | 1.8387 | 2.0242 | 2.1058 | 4.0003 | 4.1659 | 4.5270 |
| (0.125, 0, −0.25) | 1.7898 | 2.0694 | 2.0995 | 4.0110 | 4.1937 | 4.5862 |
| (0, 0.125, 0) | 1.8123 | 1.9900 | 2.0990 | 3.9766 | 4.2146 | 4.5562 |
| (0.125, 0, 0) | 1.8072 | 2.0793 | 2.0989 | 3.9799 | 4.2210 | 4.5773 |
| (0.125, 0, 0.5) | 1.8073 | 2.0604 | 2.0975 | 4.0210 | 4.2006 | 4.5822 |
| (0, 0.125, 0.25) | 1.8056 | 1.9925 | 2.0969 | 4.0057 | 4.1844 | 4.5637 |
| (0.062, 0.125, 0.25) | 1.8443 | 1.9864 | 2.0962 | 3.9696 | 4.1607 | 4.5091 |
| (0.125, 0, 0.25) | 1.8247 | 2.0708 | 2.0959 | 3.9894 | 4.2286 | 4.5731 |
| (0.062, 0.125, 0) | 1.8510 | 1.9805 | 2.0944 | 3.9427 | 4.1836 | 4.5074 |
| (0.062, −0.125, 0) | 1.7821 | 1.9681 | 2.0915 | 4.0599 | 4.2791 | 4.6486 |
| (0.125, −0.062, 0) | 1.7719 | 2.0265 | 2.0915 | 4.0614 | 4.2818 | 4.6598 |
| (0.188, 0.062, 0) | 1.7834 | 2.0121 | 2.0869 | 4.0757 | 4.2742 | 4.6244 |
| (0.125, 0.125, 0) | 1.8687 | 1.9412 | 2.0863 | 3.9895 | 4.2080 | 4.5284 |
| (0.125, −0.062, −0.25) | 1.7694 | 2.0266 | 2.0860 | 4.0837 | 4.2551 | 4.6706 |
| (0.125, −0.062, 0.25) | 1.7862 | 2.0189 | 2.0835 | 4.0632 | 4.2941 | 4.6536 |
| (0.188, 0.062, −0.25) | 1.7648 | 2.0032 | 2.0834 | 4.0990 | 4.2548 | 4.6331 |
| (0.188, 0.062, 0.25) | 1.7940 | 2.0115 | 2.0830 | 4.0778 | 4.2831 | 4.6232 |
| (0, 0.125, −0.25) | 1.8283 | 1.9788 | 2.0813 | 3.9985 | 4.2156 | 4.5466 |
| (0, 0.125, 0.5) | 1.8224 | 1.9809 | 2.0800 | 4.0321 | 4.1804 | 4.5545 |
| (0.188, 0.062, 0.5) | 1.7767 | 2.0022 | 2.0800 | 4.1004 | 4.2643 | 4.6322 |
| (0.125, −0.062, 0.5) | 1.7821 | 2.0182 | 2.0788 | 4.0845 | 4.2681 | 4.6646 |
| (0.125, 0.125, 0.5) | 1.8577 | 1.9354 | 2.0786 | 4.0429 | 4.1826 | 4.5270 |
| (0.062, −0.125, 0.25) | 1.7953 | 1.9624 | 2.0763 | 4.0672 | 4.2877 | 4.6399 |
| (0.188, 0, −0.25) | 1.7347 | 2.0298 | 2.0689 | 4.1303 | 4.2835 | 4.6869 |
| (0.125, −0.125, 0) | 1.7547 | 1.9387 | 2.0686 | 4.1364 | 4.3342 | 4.7214 |
| (0.188, 0, 0) | 1.7482 | 2.0377 | 2.0677 | 4.1128 | 4.3052 | 4.6763 |
| (0.188, 0, 0.5) | 1.7484 | 2.0225 | 2.0659 | 4.1257 | 4.2976 | 4.6850 |
| (0.188, 0, 0.25) | 1.7619 | 2.0310 | 2.0642 | 4.1098 | 4.3179 | 4.6740 |
| (0, 0.188, 0) | 1.7628 | 1.9124 | 2.0580 | 4.1111 | 4.2963 | 4.6462 |
| (0, 0.188, 0.25) | 1.7634 | 1.9127 | 2.0566 | 4.1317 | 4.2718 | 4.6526 |
| (0.25, 0.062, 0) | 1.7298 | 1.9803 | 2.0541 | 4.1698 | 4.3273 | 4.6773 |
| (0.188, −0.062, 0) | 1.7341 | 1.9901 | 2.0536 | 4.1585 | 4.3403 | 4.7155 |
| (0.125, −0.125, 0.5) | 1.7670 | 1.9365 | 2.0506 | 4.1463 | 4.3237 | 4.7249 |
| (0.25, 0.062, 0.25) | 1.7355 | 1.9776 | 2.0497 | 4.1652 | 4.3362 | 4.6797 |
| (0.188, −0.062, −0.25) | 1.7353 | 1.9896 | 2.0490 | 4.1693 | 4.3198 | 4.7246 |
| (0.25, 0.125, 0) | 1.7549 | 1.9280 | 2.0484 | 4.1594 | 4.3236 | 4.6617 |
| (0.062, 0.188, 0.25) | 1.7700 | 1.9457 | 2.0432 | 4.0936 | 4.2357 | 4.5835 |
| (0.25, 0.125, 0.5) | 1.7459 | 1.9191 | 2.0402 | 4.1705 | 4.3201 | 4.6730 |
| (0.375, −0.312, 0.25) | 1.8215 | 1.9235 | 1.9698 | 3.8831 | 4.0179 | 4.2070 |
| (0.062, 0.188, 0) | 1.7708 | 1.9455 | 2.0389 | 4.0732 | 4.2565 | 4.5819 |
| (0.312, −0.375, 0.25) | 1.8009 | 1.9196 | 1.9779 | 3.8866 | 4.0240 | 4.2116 |
| (0.375, −0.312, 0.5) | 1.8135 | 1.9138 | 1.9688 | 3.8867 | 4.0171 | 4.2139 |
| (0.312, −0.375, 0.5) | 1.7929 | 1.9130 | 1.9797 | 3.8893 | 4.0214 | 4.2201 |
| (0.25, 0, −0.25) | 1.6952 | 1.9874 | 2.0330 | 4.1991 | 4.3244 | 4.6942 |
| (0.375, −0.375, 0.5) | 1.7915 | 1.9057 | 1.9559 | 3.8899 | 4.0483 | 4.2696 |
| (0, 0.25, 0) | 1.7362 | 1.8283 | 2.0324 | 4.1915 | 4.3391 | 4.6827 |
| (0.312, −0.312, 0.25) | 1.8183 | 1.9165 | 1.9857 | 3.8912 | 4.0211 | 4.1935 |
| (0.25, 0, 0) | 1.7158 | 1.9933 | 2.0310 | 4.1941 | 4.3406 | 4.6848 |
| (0, 0.5, 0) | 1.6727 | 1.8200 | 2.0309 | 4.0283 | 4.2153 | 4.3236 |
| (0.25, 0, 0.5) | 1.7109 | 1.9827 | 2.0297 | 4.1887 | 4.3367 | 4.6945 |
| (0.375, −0.375, 0.25) | 1.7948 | 1.9134 | 1.9533 | 3.8928 | 4.0437 | 4.2646 |
| (0.375, −0.312, 0) | 1.8368 | 1.9236 | 1.9715 | 3.8951 | 4.0072 | 4.2035 |
| (0.25, 0, 0.25) | 1.7254 | 1.9890 | 2.0273 | 4.1850 | 4.3516 | 4.6845 |
| (0, 0.5, 0.5) | 1.6587 | 1.8374 | 2.0265 | 4.0476 | 4.1980 | 4.3355 |
| (0.125, −0.25, 0) | 1.7381 | 1.7690 | 2.0253 | 4.1414 | 4.3045 | 4.6308 |
| (0.375, −0.312, −0.25) | 1.8326 | 1.9131 | 1.9701 | 3.8992 | 4.0058 | 4.2105 |
| (0.312, −0.312, 0.5) | 1.8100 | 1.9071 | 1.9825 | 3.8994 | 4.0145 | 4.2022 |
| (0.312, 0.062, 0) | 1.7147 | 1.9491 | 2.0210 | 4.2016 | 4.3203 | 4.6197 |
| (0.312, −0.375, 0) | 1.8267 | 1.9125 | 1.9777 | 3.9017 | 4.0080 | 4.2058 |
| (0.312, −0.312, 0) | 1.8363 | 1.9138 | 1.9866 | 3.9026 | 4.0081 | 4.1897 |
| (0.125, −0.375, 0) | 1.7163 | 1.8208 | 2.0197 | 4.0130 | 4.1837 | 4.3567 |
| (0, 0.375, 0) | 1.6717 | 1.7773 | 2.0189 | 4.1409 | 4.2859 | 4.4941 |
| (0, 0.25, 0.5) | 1.7468 | 1.8263 | 2.0179 | 4.2147 | 4.3189 | 4.6892 |
| (0.312, −0.375, −0.25) | 1.8219 | 1.9047 | 1.9793 | 3.9052 | 4.0045 | 4.2145 |
| (0.375, −0.375, −0.25) | 1.8155 | 1.9020 | 1.9553 | 3.9055 | 4.0344 | 4.2652 |
| (0.25, −0.062, 0) | 1.7198 | 1.9544 | 2.0160 | 4.2012 | 4.3395 | 4.6541 |
| (0.312, 0.062, 0.25) | 1.7238 | 1.9459 | 2.0154 | 4.1948 | 4.3266 | 4.6229 |
| (0.125, 0.5, 0) | 1.7160 | 1.8151 | 2.0134 | 4.0476 | 4.1928 | 4.2968 |
| (0, 0.375, 0.5) | 1.6846 | 1.7963 | 2.0132 | 4.1576 | 4.2663 | 4.5110 |
| (0.125, 0.5, 0.5) | 1.7142 | 1.8393 | 2.0132 | 4.0542 | 4.1858 | 4.3163 |
| (0.375, −0.375, 0) | 1.8159 | 1.9104 | 1.9528 | 3.9094 | 4.0288 | 4.2601 |
| (0.125, −0.375, 0.5) | 1.6857 | 1.8365 | 2.0123 | 4.0329 | 4.1656 | 4.3639 |
| (0.188, −0.375, 0) | 1.7657 | 1.8522 | 2.0120 | 3.9616 | 4.1144 | 4.2654 |
| (0.25, −0.062, −0.25) | 1.7172 | 1.9537 | 2.0120 | 4.2030 | 4.3235 | 4.6619 |
| (0.375, −0.25, 0.25) | 1.8374 | 1.9148 | 1.9759 | 3.9119 | 4.0190 | 4.1864 |
| (0.188, −0.375, 0.25) | 1.7376 | 1.8651 | 2.0095 | 3.9612 | 4.1178 | 4.2709 |
| (0.312, −0.312, −0.25) | 1.8334 | 1.9021 | 1.9832 | 3.9130 | 3.9991 | 4.1986 |
| (0.188, −0.375, −0.25) | 1.7596 | 1.8523 | 2.0091 | 3.9759 | 4.0996 | 4.2707 |

BoltzTraP2 returned 2.1390 eV for the valence band's top and 3.7834 eV for the conduction band's bottom. Their difference is a gap of 1.644 eV, against 1.637 eV in the run that relaxed the cell, which had rVV10 and other settings. A semilocal gap is too narrow, and a hybrid functional widens it by mixing in exact exchange. In separate runs in our DFT code, the dielectric-dependent hybrid of r²SCAN made this state's gap 0.822 eV wider than r²SCAN did, so for transport the two sides were moved that much further apart. That matters only for carriers that heat excites across it, and leaves the masses as they are.

A series can swing between its points, so 32 further k-points beside the edges were calculated and kept out of the fit:

| k | V1 calculated | V1 fitted | C1 calculated | C1 fitted |
| --- | --- | --- | --- | --- |
| (−0.009, −0.005, 0.014) | 2.1281 | 2.1277 | 3.7846 | 3.7847 |
| (−0.007, 0.014, −0.079) | 2.1307 | 2.1292 | 3.7927 | 3.7928 |
| (0.024, −0.035, −0.048) | 2.1343 | 2.1345 | 3.8265 | 3.8265 |
| (0.044, 0.028, −0.205) | 2.1298 | 2.1295 | 3.8393 | 3.8393 |
| (−0.009, −0.005, −0.486) | 2.1232 | 2.1233 | 3.8747 | 3.8747 |
| (−0.007, 0.014, 0.421) | 2.1240 | 2.1240 | 3.8726 | 3.8726 |
| (0.024, −0.035, 0.452) | 2.1246 | 2.1232 | 3.9006 | 3.9010 |
| (0.044, 0.028, 0.295) | 2.1249 | 2.1249 | 3.8548 | 3.8548 |
| (−0.009, 0.12, 0.014) | 2.1034 | 2.1035 | 3.9746 | 3.9747 |
| (−0.007, 0.139, −0.079) | 2.0839 | 2.0841 | 4.0177 | 4.0172 |
| (0.024, 0.09, −0.048) | 2.1217 | 2.1218 | 3.8790 | 3.8789 |
| (0.044, 0.153, −0.205) | 2.0556 | 2.0585 | 4.0259 | 4.0265 |
| (0.116, −0.005, 0.014) | 2.1015 | 2.1014 | 3.9643 | 3.9643 |
| (0.119, 0.014, −0.079) | 2.1073 | 2.1054 | 3.9582 | 3.9583 |
| (0.149, −0.035, −0.048) | 2.0826 | 2.0829 | 4.0766 | 4.0768 |
| (0.169, 0.028, −0.205) | 2.0885 | 2.0871 | 4.0752 | 4.0755 |
| (0.116, −0.005, −0.486) | 2.1001 | 2.1003 | 4.0105 | 4.0104 |
| (0.119, 0.014, 0.421) | 2.1025 | 2.1024 | 3.9905 | 3.9907 |
| (0.149, −0.035, 0.452) | 2.0755 | 2.0755 | 4.0894 | 4.0898 |
| (0.169, 0.028, 0.295) | 2.0837 | 2.0831 | 4.0616 | 4.0617 |
| (0.366, −0.38, 0.014) | 1.9543 | 1.9542 | 3.9083 | 3.9084 |
| (0.369, −0.361, −0.079) | 1.9612 | 1.9612 | 3.9035 | 3.9032 |
| (0.399, −0.41, −0.048) | 1.9275 | 1.9277 | 3.9410 | 3.9408 |
| (0.419, −0.347, −0.205) | 1.9476 | 1.9479 | 3.9223 | 3.9223 |
| (0.366, −0.38, −0.486) | 1.9583 | 1.9582 | 3.8898 | 3.8899 |
| (0.369, −0.361, 0.421) | 1.9623 | 1.9622 | 3.8824 | 3.8822 |
| (0.399, −0.41, 0.452) | 1.9311 | 1.9311 | 3.9120 | 3.9119 |
| (0.419, −0.347, 0.295) | 1.9434 | 1.9435 | 3.9073 | 3.9072 |
| (0.366, −0.255, −0.486) | 1.9688 | 1.9686 | 3.9179 | 3.9179 |
| (0.369, −0.236, 0.421) | 1.9692 | 1.9694 | 3.9288 | 3.9286 |
| (0.399, −0.285, 0.452) | 1.9639 | 1.9639 | 3.8990 | 3.8987 |
| (0.419, −0.222, 0.295) | 1.9700 | 1.9701 | 3.9342 | 3.9342 |

Over all the bands, weighted by how near each level is to its edge, the root mean square miss is 0.8 meV. The series overshoots the calculated edges by 3 meV at most.

### Valleys and band edges

A valley is a minimum of a band's distance from the gap. Minima with a barrier of under 15 meV between them count as one valley, which is placed at a point of symmetry if it holds one, and its depth is that of its lowest point. These lie within 0.3 eV of their edge. Copies are those that symmetry makes, less any that are joined in that way, and more copies or bands hold more carriers at the same energy.

| Carriers | k | Depth (eV) | Copies | Bands |
| --- | --- | --- | --- | --- |
| holes | (0, 0, 0) | 0.000 | 1 | 1 |
| holes | (0, 0, 0) | 0.028 | 1 | 1 |
| holes | (−0.35, 0.317, −0.125) | 0.212 | 2 | 1 |
| holes | (0, 0, 0) | 0.230 | 1 | 1 |
| holes | (0.35, −0.283, −0.083) | 0.296 | 2 | 1 |
| electrons | (0, 0, 0) | 0.000 | 1 | 1 |
| electrons | (0.35, −0.333, 0.333) | 0.093 | 2 | 1 |
| electrons | (0.333, −0.317, −0.208) | 0.209 | 2 | 1 |
| electrons | (0, 0, 0.5) | 0.261 | 1 | 1 |

The highest valence band is 0.27 eV wide among the calculated points, and the lowest conduction band 0.43 eV.

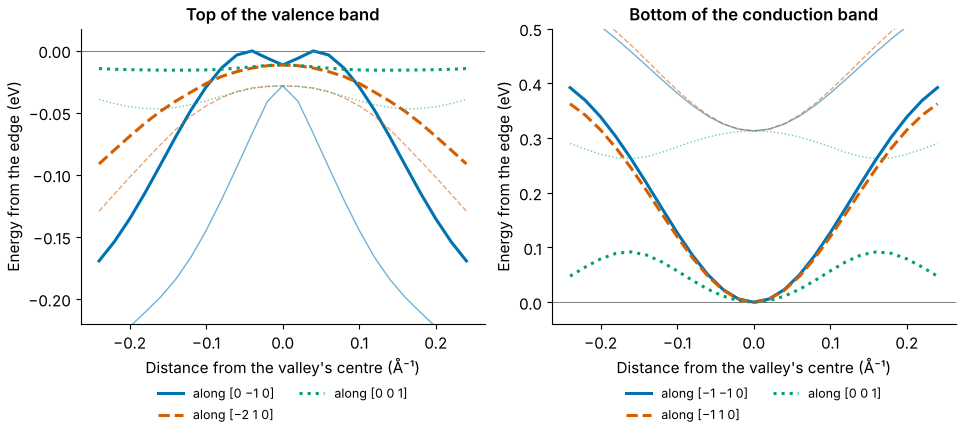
The interpolated bands of Si3SnHgSe9 (S52) near each edge, in r²SCAN, along the three principal axes of that side's conductivity. Thick lines are the band at the edge, and thin ones any of the next three that come into view. The two panels have their own scales.

The band at the holes' edge, in eV from that edge, through k = (0, 0, 0):

| Distance (Å⁻¹) | Along [0 −1 0] | Along [−2 1 0] | Along [0 0 1] |
| --- | --- | --- | --- |
| −0.24 | −0.1694 | −0.0913 | −0.0145 |
| −0.22 | −0.1539 | −0.0801 | −0.0151 |
| −0.20 | −0.1355 | −0.0691 | −0.0154 |
| −0.18 | −0.1147 | −0.0585 | −0.0156 |
| −0.16 | −0.0923 | −0.0490 | −0.0158 |
| −0.14 | −0.0696 | −0.0408 | −0.0158 |
| −0.12 | −0.0481 | −0.0335 | −0.0158 |
| −0.10 | −0.0293 | −0.0265 | −0.0156 |
| −0.08 | −0.0141 | −0.0209 | −0.0151 |
| −0.06 | −0.0036 | −0.0170 | −0.0142 |
| −0.04 | −0.0003 | −0.0141 | −0.0131 |
| −0.02 | −0.0062 | −0.0122 | −0.0120 |
| 0.00 | −0.0116 | −0.0116 | −0.0116 |
| 0.02 | −0.0062 | −0.0122 | −0.0120 |
| 0.04 | −0.0003 | −0.0141 | −0.0131 |
| 0.06 | −0.0036 | −0.0170 | −0.0142 |
| 0.08 | −0.0141 | −0.0209 | −0.0151 |
| 0.10 | −0.0293 | −0.0265 | −0.0156 |
| 0.12 | −0.0481 | −0.0335 | −0.0158 |
| 0.14 | −0.0696 | −0.0408 | −0.0158 |
| 0.16 | −0.0923 | −0.0490 | −0.0158 |
| 0.18 | −0.1147 | −0.0585 | −0.0156 |
| 0.20 | −0.1355 | −0.0691 | −0.0154 |
| 0.22 | −0.1539 | −0.0801 | −0.0151 |
| 0.24 | −0.1694 | −0.0913 | −0.0145 |

Its rise is its mean move away from the gap at ±0.04 Å⁻¹, and a parabola has m/mₑ = 3.81 eV Å² × k² over that rise. These masses are the fitted series' at this one point, and the next section's average over all the warm carriers.

| Along | Rise (meV) | Mass (mₑ) |
| --- | --- | --- |
| [0 −1 0] | −11.30 | bends towards the gap |
| [−2 1 0] | 2.50 | 2.4 |
| [0 0 1] | 1.50 | 4.1 |

The band at the electrons' edge, in eV from that edge, through k = (0, 0, 0):

| Distance (Å⁻¹) | Along [−1 −1 0] | Along [−1 1 0] | Along [0 0 1] |
| --- | --- | --- | --- |
| −0.24 | 0.3922 | 0.3626 | 0.0476 |
| −0.22 | 0.3688 | 0.3418 | 0.0643 |
| −0.20 | 0.3386 | 0.3147 | 0.0792 |
| −0.18 | 0.3024 | 0.2821 | 0.0893 |
| −0.16 | 0.2615 | 0.2446 | 0.0920 |
| −0.14 | 0.2173 | 0.2038 | 0.0862 |
| −0.12 | 0.1718 | 0.1614 | 0.0736 |
| −0.10 | 0.1271 | 0.1197 | 0.0572 |
| −0.08 | 0.0858 | 0.0810 | 0.0398 |
| −0.06 | 0.0504 | 0.0477 | 0.0238 |
| −0.04 | 0.0231 | 0.0219 | 0.0111 |
| −0.02 | 0.0059 | 0.0056 | 0.0028 |
| 0.00 | 0.0000 | 0.0000 | 0.0000 |
| 0.02 | 0.0059 | 0.0056 | 0.0028 |
| 0.04 | 0.0231 | 0.0219 | 0.0111 |
| 0.06 | 0.0504 | 0.0477 | 0.0238 |
| 0.08 | 0.0858 | 0.0810 | 0.0398 |
| 0.10 | 0.1271 | 0.1197 | 0.0572 |
| 0.12 | 0.1718 | 0.1614 | 0.0736 |
| 0.14 | 0.2173 | 0.2038 | 0.0862 |
| 0.16 | 0.2615 | 0.2446 | 0.0920 |
| 0.18 | 0.3024 | 0.2821 | 0.0893 |
| 0.20 | 0.3386 | 0.3147 | 0.0792 |
| 0.22 | 0.3688 | 0.3418 | 0.0643 |
| 0.24 | 0.3922 | 0.3626 | 0.0476 |

Its rises and masses are found in the same way.

| Along | Rise (meV) | Mass (mₑ) |
| --- | --- | --- |
| [−1 −1 0] | 23.10 | 0.26 |
| [−1 1 0] | 21.90 | 0.28 |
| [0 0 1] | 11.10 | 0.55 |

### Effective masses

The mass that counts for conduction averages over every valley and band that the carriers occupy. With one time τ between collisions, σ = ne²τ/m, so the calculated σ/τ and n give the tensor 1/m without any knowledge of τ.

For holes at 300 K, BoltzTraP2 returned these densities and conductivities, with σ/τ in 10¹⁶ S/(m s):

| Fermi level into the band (eV) | Holes per cm³ | xx | xy | xz | yy | yz | zz |
| --- | --- | --- | --- | --- | --- | --- | --- |
| −0.230 | 1.39×10¹⁶ | 0.0239 | 0.0146 | −0.0004 | 0.0340 | −0.0006 | 0.0018 |
| −0.210 | 3.02×10¹⁶ | 0.0517 | 0.0317 | −0.0010 | 0.0738 | −0.0013 | 0.0039 |
| −0.190 | 6.55×10¹⁶ | 0.1120 | 0.0687 | −0.0021 | 0.1599 | −0.0029 | 0.0084 |
| −0.170 | 1.42×10¹⁷ | 0.2428 | 0.1490 | −0.0045 | 0.3465 | −0.0063 | 0.0181 |
| −0.150 | 3.07×10¹⁷ | 0.5260 | 0.3227 | −0.0098 | 0.7505 | −0.0135 | 0.0393 |
| −0.130 | 6.65×10¹⁷ | 1.1384 | 0.6984 | −0.0212 | 1.6243 | −0.0293 | 0.0850 |
| −0.110 | 1.44×10¹⁸ | 2.4600 | 1.5094 | −0.0457 | 3.5097 | −0.0631 | 0.1833 |
| −0.090 | 3.10×10¹⁸ | 5.2966 | 3.2504 | −0.0981 | 7.5553 | −0.1350 | 0.3933 |
| −0.070 | 6.64×10¹⁸ | 11.3182 | 6.9486 | −0.2083 | 16.1388 | −0.2848 | 0.8346 |
| −0.050 | 1.40×10¹⁹ | 23.8146 | 14.6345 | −0.4321 | 33.9327 | −0.5834 | 1.7313 |
| −0.030 | 2.89×10¹⁹ | 48.6401 | 29.9554 | −0.8588 | 69.2133 | −1.1302 | 3.4414 |
| −0.010 | 5.70×10¹⁹ | 94.3672 | 58.3904 | −1.5882 | 133.9900 | −1.9920 | 6.3744 |

Between those rows, the 1.0×10¹⁷ holes per cm³ of a net doping of 10¹⁷ have this σ/τ, in the same unit:

```
    0.1712     0.1050    -0.0032
    0.1050     0.2442    -0.0044
   -0.0032    -0.0044     0.0128
```

Dividing by ne²/mₑ = 0.2818, also in that unit, gives 1/m in 1/mₑ:

```
    0.607     0.373    -0.011
    0.373     0.867    -0.016
   -0.011    -0.016     0.045
```

Its principal masses are 0.88 along [0 1 0], 2.9 along [2 −1 0] and 22 along [0 0 1]. The conductivity mass of grains side by side is their harmonic mean, 1.97 mₑ. The Fermi level lies 0.179 eV from the edge, inside the gap, where one parabolic band of free electrons would hold 2.46×10¹⁶ per cm³. The density-of-states mass is therefore (1.00×10¹⁷/2.46×10¹⁶)^(2/3) = 2.54 mₑ.

With four different tenths of the k-points left out of the fit, though never the two at the edges, the conductivity mass is 1.966, 1.987, 1.981 and 1.999. Its largest change, 0.025 mₑ, is taken as the error from the sampling.

For electrons at 300 K, BoltzTraP2 returned these densities and conductivities, with σ/τ in 10¹⁶ S/(m s):

| Fermi level into the band (eV) | Electrons per cm³ | xx | xy | xz | yy | yz | zz |
| --- | --- | --- | --- | --- | --- | --- | --- |
| −0.166 | 1.23×10¹⁶ | 0.0962 | 0.0043 | −0.0029 | 0.0902 | 0.0029 | 0.0325 |
| −0.146 | 2.67×10¹⁶ | 0.2083 | 0.0094 | −0.0063 | 0.1953 | 0.0063 | 0.0705 |
| −0.126 | 5.79×10¹⁶ | 0.4510 | 0.0204 | −0.0136 | 0.4229 | 0.0136 | 0.1525 |
| −0.106 | 1.25×10¹⁷ | 0.9750 | 0.0441 | −0.0293 | 0.9141 | 0.0293 | 0.3295 |
| −0.086 | 2.70×10¹⁷ | 2.1010 | 0.0954 | −0.0631 | 1.9698 | 0.0631 | 0.7087 |
| −0.066 | 5.80×10¹⁷ | 4.4981 | 0.2056 | −0.1347 | 4.2164 | 0.1350 | 1.5113 |
| −0.046 | 1.23×10¹⁸ | 9.5030 | 0.4401 | −0.2831 | 8.9049 | 0.2843 | 3.1667 |
| −0.026 | 2.57×10¹⁸ | 19.5797 | 0.9310 | −0.5773 | 18.3346 | 0.5825 | 6.4169 |
| −0.006 | 5.19×10¹⁸ | 38.6801 | 1.9304 | −1.1178 | 36.1710 | 1.1376 | 12.2782 |
| +0.014 | 1.00×10¹⁹ | 72.0408 | 3.8943 | −2.0065 | 67.2014 | 2.0726 | 21.6102 |
| +0.034 | 1.85×10¹⁹ | 125.5880 | 7.6148 | −3.2852 | 116.6610 | 3.4756 | 34.3860 |
| +0.054 | 3.28×10¹⁹ | 206.2470 | 14.4292 | −4.8958 | 190.3320 | 5.3645 | 49.3962 |
| +0.074 | 5.62×10¹⁹ | 323.1850 | 26.4242 | −6.7080 | 295.4760 | 7.6849 | 64.8130 |
| +0.094 | 9.32×10¹⁹ | 486.9490 | 46.2408 | −8.5857 | 439.8900 | 10.2600 | 79.0935 |

Between those rows, the 1.0×10¹⁷ electrons per cm³ of a net doping of 10¹⁷ have this σ/τ, in the same unit:

```
    0.7790     0.0353    -0.0234
    0.0353     0.7304     0.0234
   -0.0234     0.0234     0.2633
```

Dividing by ne²/mₑ = 0.2818, also in that unit, gives 1/m in 1/mₑ:

```
    2.764     0.125    -0.083
    0.125     2.592     0.083
   -0.083     0.083     0.934
```

Its principal masses are 0.35 along [1 1 0], 0.39 along [−1 1 0] and 1.1 along [0 0 1]. The conductivity mass of grains side by side is their harmonic mean, 0.477 mₑ. The Fermi level lies 0.112 eV from the edge, inside the gap, where one parabolic band of free electrons would hold 3.25×10¹⁷ per cm³. The density-of-states mass is therefore (1.00×10¹⁷/3.25×10¹⁷)^(2/3) = 0.455 mₑ.

With four different tenths of the k-points left out of the fit, though never the two at the edges, the conductivity mass is 0.4766, 0.4768, 0.4767 and 0.4768. Its largest change, 2.5×10⁻⁴ mₑ, is taken as the error from the sampling. BoltzTraP2's four fits and sums, for both carriers, took 25 s on 4 CPUs (AMD EPYC).

Hotter carriers reach further from the edge, where a band is no longer a parabola and other valleys begin:

| Carriers | T (K) | Lightest | Middle | Heaviest | Conductivity mass | Density-of-states mass |
| --- | --- | --- | --- | --- | --- | --- |
| holes | 300 | 0.883 | 2.92 | 22.2 | 1.97 | 2.54 |
| holes | 600 | 1.44 | 4.61 | over 30 | 3.21 | 2.85 |
| holes | 900 | 2.17 | 6.33 | over 30 | 4.73 | 3.07 |
| electrons | 300 | 0.353 | 0.395 | 1.08 | 0.477 | 0.455 |
| electrons | 600 | 0.606 | 0.743 | 3.67 | 0.918 | 0.831 |
| electrons | 900 | 0.872 | 1.07 | 7.94 | 1.36 | 1.16 |

### The undoped crystal

A band holds carriers as N = 2(m kT/2πħ²)^(3/2) levels at its edge would, with m the density-of-states mass above. Heat then excites nᵢ = √(N_c N_v) exp(−E_g/2kT) of each kind. The gap is 1.644 + 0.822 = 2.466 eV, with the correction from the dielectric-dependent hybrid of r²SCAN, and is kept at its value for atoms at rest. Hybrids differ in how much exact exchange they mix in, and so in the gap. In the calculation of this polymorph's optics, HSE06 widens it by 2.155 − 1.636 = 0.519 eV. That would multiply nᵢ at 300 K by exp((0.822 − 0.519) eV/2kT), which is about 350, and shows how uncertain nᵢ is.

| T (K) | N_c (per cm³) | N_v (per cm³) | E_g/2kT | nᵢ (per cm³) | Fermi level above the valence top (eV) |
| --- | --- | --- | --- | --- | --- |
| 300 | 7.71×10¹⁸ | 1.02×10²⁰ | 47.70 | 0.0538 | 1.267 |
| 600 | 5.38×10¹⁹ | 3.42×10²⁰ | 23.85 | 5.94×10⁹ | 1.281 |
| 900 | 1.62×10²⁰ | 7.01×10²⁰ | 15.90 | 4.19×10¹³ | 1.290 |

### The Hall effect

With one kind of carrier alone, a Hall measurement gives n/r in place of the carriers' density n. With one time between collisions, the factor r is 1 for a single parabolic band, and departs from it where bands are warped or where light and heavy carriers conduct together. The sums were taken on a mesh of 99×99×25. For each carrier, S is the sum of v²(−∂f/∂E) along an axis, in 1/mₑ, and A is that of the slopes times the band's curvature in the plane of two axes, in 1/mₑ². For a field along axis 3, r₃ = A₁₂/(S₁S₂), and likewise for the others. None is given where the carriers would have to move along an axis with a mass over 3, since they would hop. A time that changes with energy would raise r. The fit and these sums took 16 s on 16 CPUs (AMD EPYC).

For holes, axes 1, 2 and 3 lie along [0 −1 0], [−2 1 0] and [0 0 1].

| T (K) | Per cm³ | S₁ | S₂ | S₃ | A₂₃ | A₁₃ | A₁₂ | r₃ |
| --- | --- | --- | --- | --- | --- | --- | --- | --- |
| 300 | 10¹⁷ | 1.132 | 0.3425 | 0.04503 | 0.01704 | 0.07045 | 0.4063 | 1.05 |
| 300 | 10¹⁹ | 1.125 | 0.3397 | 0.04391 | 0.01646 | 0.06789 | 0.4006 | 1.05 |
| 300 | 10²⁰ | 1.070 | 0.3158 | 0.03630 | 0.01254 | 0.05013 | 0.3556 | 1.05 |
| 600 | 10¹⁷ | 0.6956 | 0.2168 | 0.02217 | 0.006739 | 0.02202 | 0.1868 | 1.24 |
| 600 | 10¹⁹ | 0.6918 | 0.2157 | 0.02197 | 0.006651 | 0.02161 | 0.1849 | 1.24 |
| 600 | 10²⁰ | 0.6589 | 0.2064 | 0.02037 | 0.005942 | 0.01826 | 0.1688 | 1.24 |
| 900 | 10¹⁷ | 0.4608 | 0.1580 | 0.01497 | 0.004043 | 0.009630 | 0.09798 | 1.35 |
| 900 | 10¹⁹ | 0.4590 | 0.1575 | 0.01491 | 0.004018 | 0.009516 | 0.09726 | 1.35 |
| 900 | 10²⁰ | 0.4435 | 0.1536 | 0.01437 | 0.003810 | 0.008549 | 0.09097 | 1.34 |

For electrons, axes 1, 2 and 3 lie along [−1 −1 0], [−1 1 0] and [0 0 1].

| T (K) | Per cm³ | S₁ | S₂ | S₃ | A₂₃ | A₁₃ | A₁₂ | r₁ | r₂ | r₃ |
| --- | --- | --- | --- | --- | --- | --- | --- | --- | --- | --- |
| 300 | 10¹⁷ | 2.832 | 2.535 | 0.9260 | 2.907 | 3.129 | 8.031 | 1.24 | 1.19 | 1.12 |
| 300 | 10¹⁹ | 2.628 | 2.310 | 0.7589 | 2.284 | 2.476 | 6.939 | 1.30 | 1.24 | 1.14 |
| 300 | 10²⁰ | 1.934 | 1.542 | 0.2871 | 0.6670 | 0.7715 | 3.536 | 1.51 | 1.39 | 1.19 |
| 600 | 10¹⁷ | 1.649 | 1.346 | 0.2735 | 0.7015 | 0.7893 | 2.879 | 1.91 | 1.75 | 1.30 |
| 600 | 10¹⁹ | 1.620 | 1.316 | 0.2575 | 0.6474 | 0.7320 | 2.751 | 1.92 | 1.76 | 1.29 |
| 600 | 10²⁰ | 1.440 | 1.143 | 0.1724 | 0.3715 | 0.4374 | 2.024 | 1.90 | 1.76 | 1.23 |
| 900 | 10¹⁷ | 1.140 | 0.9393 | 0.1279 | 0.2702 | 0.3167 | 1.410 | 2.28 | 2.18 | 1.32 |
| 900 | 10¹⁹ | 1.131 | 0.9321 | 0.1249 | 0.2609 | 0.3066 | 1.382 | 2.27 | 2.17 | 1.31 |
| 900 | 10²⁰ | 1.065 | 0.8774 | 0.1037 | 0.1968 | 0.2368 | 1.175 | 2.20 | 2.15 | 1.26 |

### Limits

A mass's error bar is its largest change when a tenth of the k-points is left out of the fit. That covers the sampling alone, and not the functional or the model. Along [0 0 1] the holes' mass is over 3, so their motion that way would be by hopping, and band transport's values along it aren't to be believed. Spin–orbit coupling is left out of S52, though heavy elements make up much of a band edge in the run that relaxed the cell, so that side's mass is uncertain. No Boltzmann mobility is given. It would need the static permittivity and the elastic constants of this cell from DFT. Whether the crystal can be doped is a question for its defects.
